# Simulated properties of KRb4Mg9Au4H27, polymorph S4

The nominal charges in KRb4Mg9Au4H27 are K +1, Rb +1, Mg +2, Au +1 and H -1. A structure search gave the polymorphs and their orderings their names. “The learned potential” is the interatomic potential of that search. Our DFT code, like VASP, is a plane-wave DFT code. These logs supplement a report on the compound, whose other calculations supply the inputs that aren't derived here.

S4, an ordered state, as relaxed in r²SCAN+rVV10 with no U, in fractional coordinates:
P1; a 8.728, b 9.212, c 9.560, α 96.9, β 116.6, γ 100.4
K 0.843 0.072 0.455
Rb 0.521 0.498 0.729
Rb 0.267 0.158 0.328
Rb 0.683 0.269 0.100
Rb 0.101 0.404 0.881
Mg 0.574 0.844 0.019
Mg 0.905 0.839 0.017
Mg 0.242 0.843 0.018
Mg 0.826 0.686 0.254
Mg 0.162 0.683 0.255
Mg 0.489 0.672 0.251
Mg 0.207 0.786 0.629
Mg 0.582 0.861 0.638
Mg 0.862 0.753 0.642
H 0.711 0.695 0.023
H 0.464 0.821 0.780
H 0.783 0.984 0.051
H 0.047 0.688 0.019
H 0.844 0.543 0.671
H 0.104 0.974 0.031
H 0.378 0.690 0.014
H 0.005 0.274 0.356
H 0.450 0.982 0.049
H 0.960 0.552 0.242
H 0.767 0.308 0.857
H 0.021 0.836 0.249
H 0.281 0.536 0.225
H 0.615 0.256 0.359
H 0.355 0.828 0.248
H 0.622 0.542 0.224
H 0.364 0.286 0.859
H 0.679 0.826 0.248
H 0.518 0.032 0.536
H 0.179 0.571 0.656
H 0.308 0.758 0.489
H 0.753 0.763 0.787
H 0.827 0.949 0.664
H 0.601 0.711 0.487
H 0.117 0.795 0.783
H 0.193 0.986 0.563
H 0.948 0.750 0.488
Au 0.730 0.402 0.509
Au 0.084 0.427 0.498
Au 0.285 0.134 0.716
Au 0.645 0.170 0.698
K has 4 H at 2.45–2.76 Å; Rb has 6 to 8 H at 2.69–3.12 Å; Mg has 6 H at 1.88–2.11 Å; Au has 2 H at 1.63–1.65 Å.
By those neighbours, no two K share an anion; the Rb polyhedra share corners and edges with one another and form chains; the Mg polyhedra share corners, edges and faces with one another and form sheets; no two Au share an anion. All the bonds between cations and anions together form a three-dimensional network.

A calculation below may use another cell or other axes, or relax the structure again.

## Charges and bonding of KRb4Mg9Au4H27 in polymorph S4

It is one ordered structure, in space group P1.

Bader's analysis divides space at the surfaces across which the electron density has no gradient, so that each nucleus has a basin. The basins were found in the density of all electrons, rebuilt from the projector-augmented waves, with the weights of Yu and Trinkle in critic2. The smooth valence density was then added up in them, since a grid can't resolve the cusps at the nuclei.

The cell has 45 atoms, and these vectors in Å, which fix the axes x, y and z and all fractional coordinates: a₁ = (8.7283, -0.0055, -0.0057); a₂ = (-1.6584, 9.0617, 0.0258); a₃ = (-4.2729, -1.9761, 8.3206). The density is that of r²SCAN+rVV10 in VASP at 600 eV, on a 3×2×2 mesh of k-points, and is tabulated on a grid of 150×160×160 points.

```
       N       E                     dE             d eps       ncg     rms          rms(c)
DAV:   1    -0.408593646461E+03   -0.40859E+03   -0.71040E+00  2864   0.182E+01    0.594E+01
DAV:   2    -0.408628580720E+03   -0.34934E-01   -0.11060E+00  3824   0.489E+00    0.507E+01
DAV:   3    -0.420092524797E+03   -0.11464E+02   -0.46453E+01  3792   0.635E+00    0.362E+04
DAV:   4    -0.401943201909E+03    0.18149E+02   -0.10668E+03  2844   0.276E+01    0.457E+02
DAV:   5    -0.408295866116E+03   -0.63527E+01   -0.33286E+01  3668   0.104E+01    0.154E+02
DAV:   6    -0.408605475684E+03   -0.30961E+00   -0.32132E+00  3592   0.882E+00    0.899E+01
DAV:   7    -0.408639253399E+03   -0.33778E-01   -0.45395E-01  3688   0.211E+00    0.749E+01
DAV:   8    -0.408629917852E+03    0.93355E-02   -0.45204E-02  3768   0.109E+00    0.698E+01
DAV:   9    -0.408597266388E+03    0.32651E-01   -0.16946E-02  3520   0.618E-01    0.518E+01
DAV:  10    -0.408586502033E+03    0.10764E-01   -0.12773E-02  3744   0.286E-01    0.444E+01
DAV:  11    -0.408587352949E+03   -0.85092E-03   -0.11975E-03  3496   0.127E-01    0.442E+01
DAV:  12    -0.408583775047E+03    0.35779E-02   -0.55540E-03  3448   0.168E-01    0.378E+01
DAV:  13    -0.408585511037E+03   -0.17360E-02   -0.65538E-04  2888   0.110E-01    0.381E+01
DAV:  14    -0.408584283992E+03    0.12270E-02   -0.16711E-04  2184   0.733E-02    0.371E+01
DAV:  15    -0.408584849381E+03   -0.56539E-03   -0.90579E-05  2248   0.473E-02    0.372E+01
DAV:  16    -0.408584559549E+03    0.28983E-03   -0.21658E-05  1576   0.512E-02    0.370E+01
DAV:  17    -0.408584736884E+03   -0.17734E-03   -0.70720E-06  1368   0.237E-02    0.370E+01
DAV:  18    -0.408584452323E+03    0.28456E-03   -0.16950E-05  1480   0.671E-02    0.368E+01
DAV:  19    -0.408584467424E+03   -0.15101E-04   -0.33386E-05  1672   0.238E-02    0.361E+01
DAV:  20    -0.408584595846E+03   -0.12842E-03   -0.95543E-06  1312   0.655E-02    0.357E+01
DAV:  21    -0.408584364213E+03    0.23163E-03   -0.47197E-04  2728   0.174E-01    0.315E+01
DAV:  22    -0.408583267703E+03    0.10965E-02   -0.44529E-03  3192   0.124E-01    0.236E+01
DAV:  23    -0.408582521016E+03    0.74669E-03   -0.18128E-03  2848   0.154E-01    0.176E+01
DAV:  24    -0.408582102943E+03    0.41807E-03   -0.29416E-03  3368   0.123E-01    0.109E+01
DAV:  25    -0.408581940702E+03    0.16224E-03   -0.25548E-03  3240   0.116E-01    0.517E+00
DAV:  26    -0.408581902314E+03    0.38387E-04   -0.10493E-03  3112   0.808E-02    0.219E+00
DAV:  27    -0.408581929291E+03   -0.26977E-04   -0.42193E-04  1856   0.680E-02    0.110E+00
DAV:  28    -0.408581943361E+03   -0.14070E-04   -0.31310E-04  1848   0.549E-02    0.153E-01
DAV:  29    -0.408581946635E+03   -0.32739E-05   -0.91211E-05  1576   0.464E-02
   1 F= -.40858195E+03 E0= -.40858195E+03  d E =-.979680E-19
```

This is critic2's table, with the atoms in order of atomic number. Volumes are in bohr³, each of 0.14818 Å³. The last column has the valence electrons in each basin, and the columns cp, ncp and mult, which label the sites, aren't used. Nor are Pop and Lap, the sums of the whole density and its Laplacian, which the cusps spoil.

```
* Integrated atomic properties
# Integrable properties 1 to 4
# Id   cp   ncp   Name  Z   mult     Volume            Pop             Lap          electrons
  1    1    1      H    1   --   8.49779676E+01  1.83156023E+00 -4.27033535E-01  1.81321196E+00
  2    2    2      H    1   --   8.86921847E+01  1.83208799E+00 -4.59367015E-01  1.81543905E+00
  3    3    3      H    1   --   1.13804075E+02  1.80946681E+00 -1.24821089E-01  1.79378224E+00
  4    4    4      H    1   --   9.10220330E+01  1.83324976E+00  1.12793275E-01  1.81658245E+00
  5    5    5      H    1   --   5.77426861E+01  1.38045658E+00 -4.30785171E-02  1.37450242E+00
  6    6    6      H    1   --   1.18950899E+02  1.80919759E+00  3.94760854E-01  1.79205213E+00
  7    7    7      H    1   --   9.00528422E+01  1.82920614E+00  2.99393141E-01  1.81252988E+00
  8    8    8      H    1   --   6.76383319E+01  1.28446026E+00  5.68258436E-03  1.28442915E+00
  9    9    9      H    1   --   1.07579839E+02  1.80508828E+00  1.58029209E-01  1.78829473E+00
  10   10   10     H    1   --   9.41258521E+01  1.78153841E+00 -2.89958045E-01  1.76448989E+00
  11   11   11     H    1   --   7.34837479E+01  1.26797310E+00 -1.29713812E+00  1.26793562E+00
  12   12   12     H    1   --   8.82074103E+01  1.83150096E+00 -1.65147268E-01  1.81401998E+00
  13   13   13     H    1   --   1.25038544E+02  1.81046416E+00 -2.40992795E-02  1.79445443E+00
  14   14   14     H    1   --   6.97512709E+01  1.26257647E+00  8.23345093E-01  1.26254161E+00
  15   15   15     H    1   --   8.91665467E+01  1.83101632E+00 -1.23141962E-01  1.81303037E+00
  16   16   16     H    1   --   1.02193528E+02  1.79487444E+00  2.06621110E-01  1.77807306E+00
  17   17   17     H    1   --   7.35870841E+01  1.28811391E+00 -6.59334593E-02  1.28810306E+00
  18   18   18     H    1   --   8.06320299E+01  1.83253031E+00 -1.89311490E-01  1.81452457E+00
  19   19   19     H    1   --   5.88871114E+01  1.34087225E+00 -2.60645743E-01  1.33530678E+00
  20   20   20     H    1   --   5.81473453E+01  1.37360542E+00  1.21713792E-01  1.36854339E+00
  21   21   21     H    1   --   8.67186680E+01  1.82750961E+00 -5.76809664E-01  1.80972062E+00
  22   22   22     H    1   --   7.83291792E+01  1.83439486E+00  9.51693280E-01  1.81598891E+00
  23   23   23     H    1   --   9.45061649E+01  1.76814197E+00  1.08084880E+00  1.75448453E+00
  24   24   24     H    1   --   8.76750452E+01  1.82827759E+00 -2.42391522E-01  1.81017136E+00
  25   25   25     H    1   --   8.68914664E+01  1.83148535E+00 -6.11406793E-01  1.81202030E+00
  26   26   26     H    1   --   5.83858750E+01  1.34922213E+00 -3.69484218E-01  1.34400399E+00
  27   27   27     H    1   --   8.30764516E+01  1.83525260E+00 -7.37585849E-01  1.81592467E+00
  28   28   28     Mg   12  --   4.10745507E+01  1.07463700E+01  5.51384918E-01  3.98596812E-01
  29   29   29     Mg   12  --   4.07293737E+01  1.03226500E+01  2.21834894E-01  3.94732300E-01
  30   30   30     Mg   12  --   4.11719849E+01  1.03789320E+01 -5.12460770E-01  3.92901139E-01
  31   31   31     Mg   12  --   4.03966056E+01  1.03550568E+01  6.56455171E-01  3.95023446E-01
  32   32   32     Mg   12  --   4.12170445E+01  1.03091539E+01  2.48847877E-01  3.90791762E-01
  33   33   33     Mg   12  --   4.16927005E+01  1.02958434E+01 -6.90378651E-01  3.93761534E-01
  34   34   34     Mg   12  --   4.13192792E+01  1.03348720E+01  1.53498326E+00  3.68862588E-01
  35   35   35     Mg   12  --   4.25827812E+01  1.03446922E+01 -6.40633872E-01  3.67606066E-01
  36   36   36     Mg   12  --   4.10398977E+01  1.02530906E+01  1.11513380E+00  3.80565937E-01
  37   37   37     K    19  --   1.42883589E+02  1.78160865E+01 -2.36865115E+00  8.18546032E+00
  38   38   38     Rb   37  --   1.80368532E+02  3.47830183E+01 -5.81846715E-01  8.19459254E+00
  39   39   39     Rb   37  --   2.07989351E+02  3.48105918E+01 -3.80819571E+00  8.16692506E+00
  40   40   40     Rb   37  --   1.89258790E+02  3.53713553E+01  3.52899494E+00  8.18179348E+00
  41   41   41     Rb   37  --   2.06229135E+02  3.51835850E+01  1.05327980E+00  8.16896517E+00
  42   42   42     Au   79  --   1.99146910E+02  7.56040082E+01  2.89130480E+00  1.91835184E+01
  43   43   43     Au   79  --   2.04926590E+02  7.56755076E+01 -1.86764471E+00  1.91993243E+01
  44   44   44     Au   79  --   2.24365798E+02  7.52250374E+01  1.12951714E+01  1.92225813E+01
  45   45   45     Au   79  --   2.06341963E+02  7.85497289E+01 -1.07751069E+01  1.92598363E+01
------------------------------------------------------------------------------------------------
  Sum                            4.44199906E+03  6.01463703E+02 -1.01252340E-11  1.66000000E+02
```

critic2 took 11.5 s, reading the grids included, with 16 threads (Intel(R) Xeon(R) Processor @ 2.80GHz).

The basins hold 166.000 of the cell's 166 valence electrons, and fill 658.24 of its 658.24 Å³. An atom's charge is the valence count that the calculation gives it, less the electrons N in its basin. Its radius is that of a sphere of the basin's volume.

| Site | Atoms | Fractional position | Valence | N | Charge (e) | Volume (Å³) | Radius (Å) |
| --- | --- | --- | --- | --- | --- | --- | --- |
| K | 1 | 0.843 0.072 0.455 | 9 | 8.185 | +0.815 | 21.17 | 1.72 |
| Rb1 | 1 | 0.521 0.498 0.729 | 9 | 8.195 | +0.805 | 26.73 | 1.85 |
| Rb2 | 1 | 0.267 0.158 0.328 | 9 | 8.167 | +0.833 | 30.82 | 1.94 |
| Rb3 | 1 | 0.683 0.269 0.100 | 9 | 8.182 | +0.818 | 28.05 | 1.88 |
| Rb4 | 1 | 0.101 0.404 0.881 | 9 | 8.169 | +0.831 | 30.56 | 1.94 |
| Mg1 | 1 | 0.574 0.844 0.019 | 2 | 0.399 | +1.601 | 6.09 | 1.13 |
| Mg2 | 1 | 0.905 0.839 0.017 | 2 | 0.395 | +1.605 | 6.04 | 1.13 |
| Mg3 | 1 | 0.242 0.843 0.018 | 2 | 0.393 | +1.607 | 6.10 | 1.13 |
| Mg4 | 1 | 0.826 0.686 0.254 | 2 | 0.395 | +1.605 | 5.99 | 1.13 |
| Mg5 | 1 | 0.162 0.683 0.255 | 2 | 0.391 | +1.609 | 6.11 | 1.13 |
| Mg6 | 1 | 0.489 0.672 0.251 | 2 | 0.394 | +1.606 | 6.18 | 1.14 |
| Mg7 | 1 | 0.207 0.786 0.629 | 2 | 0.369 | +1.631 | 6.12 | 1.13 |
| Mg8 | 1 | 0.582 0.861 0.638 | 2 | 0.368 | +1.632 | 6.31 | 1.15 |
| Mg9 | 1 | 0.862 0.753 0.642 | 2 | 0.381 | +1.619 | 6.08 | 1.13 |
| H1 | 1 | 0.711 0.695 0.023 | 1 | 1.813 | -0.813 | 12.59 | 1.44 |
| H2 | 1 | 0.464 0.821 0.780 | 1 | 1.815 | -0.815 | 13.14 | 1.46 |
| H3 | 1 | 0.783 0.984 0.051 | 1 | 1.794 | -0.794 | 16.86 | 1.59 |
| H4 | 1 | 0.047 0.688 0.019 | 1 | 1.817 | -0.817 | 13.49 | 1.48 |
| H5 | 1 | 0.844 0.543 0.671 | 1 | 1.375 | -0.375 | 8.56 | 1.27 |
| H6 | 1 | 0.103 0.974 0.031 | 1 | 1.792 | -0.792 | 17.63 | 1.61 |
| H7 | 1 | 0.378 0.690 0.014 | 1 | 1.812 | -0.812 | 13.34 | 1.47 |
| H8 | 1 | 0.005 0.274 0.356 | 1 | 1.284 | -0.284 | 10.02 | 1.34 |
| H9 | 1 | 0.450 0.982 0.049 | 1 | 1.788 | -0.788 | 15.94 | 1.56 |
| H10 | 1 | 0.960 0.552 0.242 | 1 | 1.764 | -0.764 | 13.95 | 1.49 |
| H11 | 1 | 0.767 0.308 0.857 | 1 | 1.268 | -0.268 | 10.89 | 1.37 |
| H12 | 1 | 0.021 0.836 0.249 | 1 | 1.814 | -0.814 | 13.07 | 1.46 |
| H13 | 1 | 0.281 0.536 0.225 | 1 | 1.794 | -0.794 | 18.53 | 1.64 |
| H14 | 1 | 0.615 0.256 0.359 | 1 | 1.262 | -0.262 | 10.34 | 1.35 |
| H15 | 1 | 0.354 0.828 0.248 | 1 | 1.813 | -0.813 | 13.21 | 1.47 |
| H16 | 1 | 0.623 0.542 0.224 | 1 | 1.778 | -0.778 | 15.14 | 1.53 |
| H17 | 1 | 0.364 0.286 0.859 | 1 | 1.288 | -0.288 | 10.90 | 1.38 |
| H18 | 1 | 0.679 0.826 0.248 | 1 | 1.815 | -0.815 | 11.95 | 1.42 |
| H19 | 1 | 0.518 0.032 0.536 | 1 | 1.335 | -0.335 | 8.73 | 1.28 |
| H20 | 1 | 0.179 0.571 0.656 | 1 | 1.369 | -0.369 | 8.62 | 1.27 |
| H21 | 1 | 0.308 0.758 0.489 | 1 | 1.810 | -0.810 | 12.85 | 1.45 |
| H22 | 1 | 0.753 0.763 0.787 | 1 | 1.816 | -0.816 | 11.61 | 1.40 |
| H23 | 1 | 0.827 0.949 0.664 | 1 | 1.754 | -0.754 | 14.00 | 1.50 |
| H24 | 1 | 0.601 0.711 0.487 | 1 | 1.810 | -0.810 | 12.99 | 1.46 |
| H25 | 1 | 0.117 0.795 0.783 | 1 | 1.812 | -0.812 | 12.88 | 1.45 |
| H26 | 1 | 0.193 0.986 0.563 | 1 | 1.344 | -0.344 | 8.65 | 1.27 |
| H27 | 1 | 0.948 0.750 0.488 | 1 | 1.816 | -0.816 | 12.31 | 1.43 |
| Au1 | 1 | 0.730 0.402 0.509 | 19 | 19.183 | -0.183 | 29.51 | 1.92 |
| Au2 | 1 | 0.084 0.427 0.498 | 19 | 19.199 | -0.199 | 30.37 | 1.94 |
| Au3 | 1 | 0.285 0.134 0.716 | 19 | 19.223 | -0.223 | 33.25 | 1.99 |
| Au4 | 1 | 0.645 0.170 0.698 | 19 | 19.260 | -0.260 | 30.58 | 1.94 |

For an error bar the charges were found again in r²SCAN with lighter settings: 500 eV, a 2×2×2 mesh, a grid of 120×128×144 points and no rVV10.

```
* Integrated atomic properties
# Integrable properties 1 to 4
# Id   cp   ncp   Name  Z   mult     Volume            Pop             Lap          electrons
  1    1    1      H    1   --   8.51793955E+01  1.83111904E+00  1.02650347E-01  1.81263459E+00
  2    2    2      H    1   --   8.89645447E+01  1.83304694E+00  2.05806032E-01  1.81691856E+00
  3    3    3      H    1   --   1.13262030E+02  1.80781493E+00 -4.18802837E-01  1.79158468E+00
  4    4    4      H    1   --   9.10085735E+01  1.83181725E+00 -7.07396278E-02  1.81515580E+00
  5    5    5      H    1   --   5.74065859E+01  1.37790070E+00  4.70062438E-01  1.37264913E+00
  6    6    6      H    1   --   1.19134035E+02  1.80847600E+00  6.46433657E-01  1.79119610E+00
  7    7    7      H    1   --   8.99691203E+01  1.82799206E+00  2.89513253E-02  1.81120286E+00
  8    8    8      H    1   --   6.75215968E+01  1.28482933E+00 -2.37897352E-02  1.28504570E+00
  9    9    9      H    1   --   1.07214657E+02  1.80390617E+00 -1.06057530E+00  1.78659662E+00
  10   10   10     H    1   --   9.38800340E+01  1.78088946E+00 -5.15162329E-01  1.76344712E+00
  11   11   11     H    1   --   7.37220859E+01  1.26973279E+00  1.30152591E-01  1.27002904E+00
  12   12   12     H    1   --   8.81932974E+01  1.83069031E+00 -1.85943941E-01  1.81310135E+00
  13   13   13     H    1   --   1.24765957E+02  1.80944909E+00 -9.49061815E-01  1.79311227E+00
  14   14   14     H    1   --   6.99812945E+01  1.26395173E+00 -3.26624338E-01  1.26428017E+00
  15   15   15     H    1   --   8.93329144E+01  1.83082646E+00 -1.03025138E+00  1.81282275E+00
  16   16   16     H    1   --   1.01886937E+02  1.79369130E+00  2.62646914E-01  1.77648460E+00
  17   17   17     H    1   --   7.35137713E+01  1.28835027E+00  4.84561371E-01  1.28849741E+00
  18   18   18     H    1   --   8.05996305E+01  1.83156763E+00 -7.47723116E-03  1.81336615E+00
  19   19   19     H    1   --   5.87190617E+01  1.33977325E+00  1.26053199E+00  1.33508190E+00
  20   20   20     H    1   --   5.78789726E+01  1.37107915E+00  1.32598010E+00  1.36676888E+00
  21   21   21     H    1   --   8.69927622E+01  1.82859018E+00  7.79915735E-01  1.81126692E+00
  22   22   22     H    1   --   7.87585968E+01  1.83671457E+00  2.55235834E+00  1.81831249E+00
  23   23   23     H    1   --   9.39572942E+01  1.76558917E+00  2.23551080E+00  1.75123541E+00
  24   24   24     H    1   --   8.79228192E+01  1.82909741E+00 -5.96438542E-02  1.81125162E+00
  25   25   25     H    1   --   8.73427740E+01  1.83344599E+00 -2.16488654E+00  1.81450961E+00
  26   26   26     H    1   --   5.80695468E+01  1.34619019E+00  3.54059953E-02  1.34181454E+00
  27   27   27     H    1   --   8.33483076E+01  1.83649063E+00 -9.66865585E-01  1.81763979E+00
  28   28   28     Mg   12  --   4.13861946E+01  1.06013826E+01  4.71745844E-01  4.01682474E-01
  29   29   29     Mg   12  --   4.10228501E+01  1.01866620E+01  3.04845080E-01  3.97835976E-01
  30   30   30     Mg   12  --   4.14843517E+01  1.04161391E+01 -1.17479084E-01  3.96090219E-01
  31   31   31     Mg   12  --   4.06873826E+01  1.02743963E+01  7.72074724E-01  3.97933211E-01
  32   32   32     Mg   12  --   4.15334016E+01  1.01710346E+01  3.47071189E-01  3.93863541E-01
  33   33   33     Mg   12  --   4.20078645E+01  1.03772428E+01 -4.79330796E-01  3.96894565E-01
  34   34   34     Mg   12  --   4.13770662E+01  1.02916946E+01  8.05571233E-02  3.69759455E-01
  35   35   35     Mg   12  --   4.26034673E+01  1.04909941E+01 -2.97907055E+00  3.68403050E-01
  36   36   36     Mg   12  --   4.10329227E+01  1.02100290E+01  2.88501785E-01  3.80811339E-01
  37   37   37     K    19  --   1.42812690E+02  1.78234060E+01 -1.44372680E-01  8.18389382E+00
  38   38   38     Rb   37  --   1.79975715E+02  3.48925607E+01 -1.57106523E+00  8.19270839E+00
  39   39   39     Rb   37  --   2.08086185E+02  3.60169052E+01  6.88872556E+00  8.16649514E+00
  40   40   40     Rb   37  --   1.89930938E+02  3.46890287E+01  9.29303132E-01  8.18244435E+00
  41   41   41     Rb   37  --   2.06546834E+02  3.51179691E+01 -8.33764954E+00  8.16899110E+00
  42   42   42     Au   79  --   1.98914946E+02  7.26710204E+01 -6.97319139E+00  1.91817749E+01
  43   43   43     Au   79  --   2.04703788E+02  7.56278848E+01  1.60101619E+01  1.91977768E+01
  44   44   44     Au   79  --   2.23652163E+02  1.04652511E+02 -6.02751841E+01  1.92203387E+01
  45   45   45     Au   79  --   2.05713701E+02  7.39679748E+01  5.20432139E+01  1.92562968E+01
------------------------------------------------------------------------------------------------
  Sum                            4.44199906E+03  6.23571857E+02 -2.24531505E-12  1.66000000E+02
```

critic2 took 9.3 s, reading the grids included, with 16 threads (AMD EPYC).

Then they were found with those settings in the hybrid HSE06.

```
       N       E                     dE             d eps       ncg     rms          rms(c)
DAV:   1    -0.148807563206E+03   -0.14881E+03   -0.31497E+00  2364   0.168E+01    0.868E+00
DAV:   2    -0.148852345327E+03   -0.44782E-01   -0.29166E-01  2660   0.252E+00    0.109E+01
DAV:   3    -0.148851720485E+03    0.62484E-03   -0.21926E-02  2492   0.937E-01    0.773E+00
DAV:   4    -0.148849170413E+03    0.25501E-02   -0.83204E-03  2056   0.474E-01    0.595E+00
DAV:   5    -0.148848133642E+03    0.10368E-02   -0.44684E-03  1780   0.391E-01    0.436E+00
DAV:   6    -0.148847691912E+03    0.44173E-03   -0.14162E-03  1260   0.276E-01    0.327E+00
DAV:   7    -0.148847469962E+03    0.22195E-03   -0.70678E-04  1028   0.281E-01    0.246E+00
DAV:   8    -0.148847371542E+03    0.98420E-04   -0.69182E-04   952   0.269E-01    0.183E+00
DAV:   9    -0.148847356655E+03    0.14887E-04   -0.73185E-04  1028   0.294E-01    0.138E+00
DAV:  10    -0.148847373726E+03   -0.17071E-04   -0.55048E-04   964   0.244E-01    0.103E+00
DAV:  11    -0.148847402034E+03   -0.28308E-04   -0.44288E-04   932   0.253E-01    0.772E-01
DAV:  12    -0.148847431873E+03   -0.29840E-04   -0.35763E-04   904   0.209E-01    0.576E-01
DAV:  13    -0.148847458931E+03   -0.27058E-04   -0.27520E-04   912   0.200E-01    0.425E-01
DAV:  14    -0.148847480941E+03   -0.22010E-04   -0.21000E-04   896   0.168E-01
   1 F= -.14884748E+03 E0= -.14884748E+03  d E =-.392157E-47
```

```
* Integrated atomic properties
# Integrable properties 1 to 4
# Id   cp   ncp   Name  Z   mult     Volume            Pop             Lap          electrons
  1    1    1      H    1   --   8.48961162E+01  1.82308718E+00  2.09506643E-02  1.80490575E+00
  2    2    2      H    1   --   8.88025601E+01  1.82552198E+00 -5.96660284E-03  1.80905873E+00
  3    3    3      H    1   --   1.12921609E+02  1.80098371E+00 -4.52670677E-01  1.78541458E+00
  4    4    4      H    1   --   9.07413215E+01  1.82442098E+00 -6.20158869E-02  1.80795199E+00
  5    5    5      H    1   --   5.73955417E+01  1.37541028E+00  4.69337992E-01  1.36960735E+00
  6    6    6      H    1   --   1.18744864E+02  1.80064037E+00  7.04321919E-01  1.78375358E+00
  7    7    7      H    1   --   8.96658209E+01  1.82018059E+00  2.37475542E-02  1.80365005E+00
  8    8    8      H    1   --   6.77297021E+01  1.28600873E+00 -8.04260923E-02  1.28598014E+00
  9    9    9      H    1   --   1.06896889E+02  1.79702730E+00 -1.04418010E+00  1.78033101E+00
  10   10   10     H    1   --   9.36228883E+01  1.77371552E+00 -4.77975892E-01  1.75679077E+00
  11   11   11     H    1   --   7.39792089E+01  1.27021101E+00  7.27424105E-02  1.27026377E+00
  12   12   12     H    1   --   8.79322277E+01  1.82332089E+00 -2.00537469E-01  1.80599487E+00
  13   13   13     H    1   --   1.24350228E+02  1.80212056E+00 -8.59105431E-01  1.78638472E+00
  14   14   14     H    1   --   7.01720548E+01  1.26427396E+00 -3.85079512E-01  1.26426700E+00
  15   15   15     H    1   --   8.91065879E+01  1.82390131E+00 -9.63179033E-01  1.80605213E+00
  16   16   16     H    1   --   1.01582519E+02  1.78677599E+00  1.59387855E-01  1.77010950E+00
  17   17   17     H    1   --   7.38031864E+01  1.28931720E+00  4.83585345E-01  1.28935659E+00
  18   18   18     H    1   --   8.03474561E+01  1.82363948E+00  3.32267607E-02  1.80578680E+00
  19   19   19     H    1   --   5.86239451E+01  1.33646722E+00  1.16350924E+00  1.33103842E+00
  20   20   20     H    1   --   5.79204305E+01  1.36922415E+00  1.36132893E+00  1.36430128E+00
  21   21   21     H    1   --   8.67618666E+01  1.82153820E+00  9.23647543E-01  1.80390739E+00
  22   22   22     H    1   --   7.85726264E+01  1.82935243E+00  2.57971382E+00  1.81107134E+00
  23   23   23     H    1   --   9.40206476E+01  1.76123936E+00  2.13461296E+00  1.74783093E+00
  24   24   24     H    1   --   8.77202064E+01  1.82162659E+00 -4.56105307E-02  1.80367846E+00
  25   25   25     H    1   --   8.71309336E+01  1.82599054E+00 -1.73578781E+00  1.80667978E+00
  26   26   26     H    1   --   5.81298686E+01  1.34478824E+00 -4.54758008E-02  1.33975888E+00
  27   27   27     H    1   --   8.30959133E+01  1.82876164E+00 -6.91122719E-01  1.80959405E+00
  28   28   28     Mg   12  --   4.20143563E+01  1.06196851E+01  5.92136035E-01  4.18552065E-01
  29   29   29     Mg   12  --   4.16229411E+01  1.02046233E+01  2.93737957E-01  4.14393485E-01
  30   30   30     Mg   12  --   4.21221836E+01  1.04342389E+01 -3.62449142E-02  4.12686562E-01
  31   31   31     Mg   12  --   4.12843407E+01  1.02923816E+01  7.48459446E-01  4.14552338E-01
  32   32   32     Mg   12  --   4.21577001E+01  1.01890811E+01  3.05624970E-01  4.10451958E-01
  33   33   33     Mg   12  --   4.26548938E+01  1.03954128E+01 -3.45774586E-01  4.13652047E-01
  34   34   34     Mg   12  --   4.18820334E+01  1.03090279E+01 -3.72382087E-01  3.85572325E-01
  35   35   35     Mg   12  --   4.30860400E+01  1.05072539E+01 -2.84825365E+00  3.83149398E-01
  36   36   36     Mg   12  --   4.15463122E+01  1.02271061E+01 -5.96456803E-02  3.96503375E-01
  37   37   37     K    19  --   1.43011551E+02  1.78267215E+01  4.88084945E-01  8.18691433E+00
  38   38   38     Rb   37  --   1.80161624E+02  3.48965169E+01 -1.61547105E+00  8.19599161E+00
  39   39   39     Rb   37  --   2.08735902E+02  3.60211874E+01  2.31810864E+00  8.17008168E+00
  40   40   40     Rb   37  --   1.90174934E+02  3.46943846E+01  1.08857855E+00  8.18777079E+00
  41   41   41     Rb   37  --   2.07239309E+02  3.51224873E+01 -8.65925887E+00  8.17281917E+00
  42   42   42     Au   79  --   1.98236748E+02  7.26638128E+01 -6.83377660E+00  1.91779225E+01
  43   43   43     Au   79  --   2.03950158E+02  7.56193674E+01  1.69906465E+01  1.91928184E+01
  44   44   44     Au   79  --   2.22579916E+02  1.04640423E+02 -5.55167124E+01  1.92124307E+01
  45   45   45     Au   79  --   2.04870891E+02  7.39582546E+01  5.03811634E+01  1.92502173E+01
------------------------------------------------------------------------------------------------
  Sum                            4.44199906E+03  6.23571512E+02  6.62225830E-12  1.66000000E+02
```

The error bar is the root of the sum of the squares of the two changes in each element's mean. It covers the settings and the choice between these two functionals, and not the choice of how to divide space.

| Element | First run (e) | Lighter settings (e) | HSE06 (e) | ± |
| --- | --- | --- | --- | --- |
| Rb | +0.822 | +0.822 | +0.818 | 0.004 |
| K | +0.815 | +0.816 | +0.813 | 0.003 |
| Mg | +1.613 | +1.611 | +1.594 | 0.016 |
| H | -0.658 | -0.657 | -0.652 | 0.005 |
| Au | -0.216 | -0.214 | -0.208 | 0.006 |

Hirshfeld's rule divides space otherwise. It shares the density at each point among the atoms in proportion to their free, neutral densities, and usually gives smaller charges. Here it was applied to the smooth valence density of the first run.

```
* Integrated atomic properties
# Integrable properties 1 to 4
# Id   cp   ncp   Name  Z   mult     Volume            Pop             Lap          electrons
  1    1    1      H    1   --   4.04239311E+01  1.17044423E+00 -2.43916181E-01  1.13742014E+00
  2    2    2      H    1   --   4.05453836E+01  1.16494390E+00 -3.02654369E-01  1.13376004E+00
  3    3    3      H    1   --   5.19520796E+01  1.18729197E+00 -2.79198774E-01  1.15982494E+00
  4    4    4      H    1   --   4.27627660E+01  1.16634950E+00 -2.94331639E-01  1.13679291E+00
  5    5    5      H    1   --   3.92148854E+01  1.12415699E+00  3.88549484E-01  1.10766746E+00
  6    6    6      H    1   --   5.35418624E+01  1.19676667E+00 -2.43556288E-01  1.16643444E+00
  7    7    7      H    1   --   4.25569674E+01  1.16620618E+00 -2.87972251E-01  1.13657234E+00
  8    8    8      H    1   --   4.88342913E+01  1.14787122E+00  4.76723187E-01  1.14222271E+00
  9    9    9      H    1   --   5.04597280E+01  1.19089109E+00 -2.45938466E-01  1.16135197E+00
  10   10   10     H    1   --   4.57055309E+01  1.18838891E+00 -1.84350133E-01  1.15798998E+00
  11   11   11     H    1   --   5.15079618E+01  1.14079356E+00  4.70515311E-01  1.13511387E+00
  12   12   12     H    1   --   4.18152250E+01  1.16256310E+00 -2.82847842E-01  1.13153640E+00
  13   13   13     H    1   --   5.54126256E+01  1.19321328E+00 -2.76299962E-01  1.16543194E+00
  14   14   14     H    1   --   5.01764918E+01  1.13772961E+00  4.76757064E-01  1.13214410E+00
  15   15   15     H    1   --   4.18408979E+01  1.15970990E+00 -2.82646428E-01  1.12777167E+00
  16   16   16     H    1   --   4.84662193E+01  1.19164353E+00 -2.21308779E-01  1.16194764E+00
  17   17   17     H    1   --   5.13640756E+01  1.14952532E+00  4.56741208E-01  1.14391478E+00
  18   18   18     H    1   --   3.90577830E+01  1.17380488E+00 -2.30746613E-01  1.14100468E+00
  19   19   19     H    1   --   4.07134336E+01  1.11410744E+00  4.17199532E-01  1.09805535E+00
  20   20   20     H    1   --   3.96493624E+01  1.12442878E+00  3.76760082E-01  1.10915140E+00
  21   21   21     H    1   --   4.01965666E+01  1.16761061E+00 -2.84204912E-01  1.13413541E+00
  22   22   22     H    1   --   3.76611766E+01  1.17709284E+00 -2.36412832E-01  1.14268487E+00
  23   23   23     H    1   --   4.84834852E+01  1.20990466E+00 -1.91545732E-01  1.18553655E+00
  24   24   24     H    1   --   4.04661433E+01  1.16339480E+00 -2.67059204E-01  1.12952537E+00
  25   25   25     H    1   --   3.97009318E+01  1.16180849E+00 -2.64305630E-01  1.12484598E+00
  26   26   26     H    1   --   4.06060825E+01  1.11474897E+00  3.93396270E-01  1.09958490E+00
  27   27   27     H    1   --   3.83677860E+01  1.16451898E+00 -2.55892118E-01  1.12789300E+00
  28   28   28     Mg   12  --   1.38999512E+02  1.21109105E+01  4.94136545E-01  1.80570278E+00
  29   29   29     Mg   12  --   1.42108838E+02  1.16858526E+01  4.73096326E-01  1.79904952E+00
  30   30   30     Mg   12  --   1.44576872E+02  1.17402369E+01  4.97875250E-01  1.79442068E+00
  31   31   31     Mg   12  --   1.35100561E+02  1.17258040E+01  5.20270581E-01  1.80820690E+00
  32   32   32     Mg   12  --   1.42213845E+02  1.16749192E+01  5.34692042E-01  1.79523878E+00
  33   33   33     Mg   12  --   1.44509205E+02  1.16500975E+01  5.12726286E-01  1.78809170E+00
  34   34   34     Mg   12  --   1.34075706E+02  1.16833024E+01  8.17512240E-01  1.75973494E+00
  35   35   35     Mg   12  --   1.37527467E+02  1.16889256E+01  8.86002557E-01  1.75328242E+00
  36   36   36     Mg   12  --   1.35182906E+02  1.16131506E+01  6.75146247E-01  1.78439652E+00
  37   37   37     K    19  --   2.05091886E+02  1.83933814E+01  8.61692353E-01  8.74100336E+00
  38   38   38     Rb   37  --   2.35382779E+02  3.53212862E+01  9.05244088E-01  8.71149856E+00
  39   39   39     Rb   37  --   2.81615286E+02  3.53211146E+01  8.31085131E-01  8.66355240E+00
  40   40   40     Rb   37  --   2.66868555E+02  3.59009660E+01  8.00624551E-01  8.69897956E+00
  41   41   41     Rb   37  --   2.81174069E+02  3.57024084E+01  8.44156920E-01  8.67317225E+00
  42   42   42     Au   79  --   1.74407092E+02  7.53279359E+01 -2.00619680E+00  1.89181962E+01
  43   43   43     Au   79  --   1.77472148E+02  7.53914455E+01 -2.05792556E+00  1.89262032E+01
  44   44   44     Au   79  --   1.88623392E+02  7.49202498E+01 -2.04960138E+00  1.89283852E+01
  45   45   45     Au   79  --   1.75585264E+02  7.82018068E+01 -2.12199137E+00  1.89205699E+01
------------------------------------------------------------------------------------------------
  Sum                            4.44199906E+03  6.01463703E+02  4.31318536E-10  1.66000000E+02
```

critic2 took 41.5 s, reading the grids included, with 16 threads (Intel(R) Xeon(R) Processor @ 2.80GHz).

| Element | Valence | Mean N | Hirshfeld charge (e) | Bader charge (e) |
| --- | --- | --- | --- | --- |
| Rb | 9 | 8.687 | +0.313 | +0.822 |
| K | 9 | 8.741 | +0.259 | +0.815 |
| Mg | 2 | 1.788 | +0.212 | +1.613 |
| H | 1 | 1.138 | -0.138 | -0.658 |
| Au | 19 | 18.923 | +0.077 | -0.216 |

The nominal charges are oxidation states that were assumed with the composition, and not calculated, so they need not be this structure's. Against them the mean Bader charges are Rb +0.82 for +1 (82%), K +0.81 for +1 (81%), Mg +1.61 for +2 (81%), H -0.66 for -1 (66%) and Au -0.22 for +1 (the opposite sign).

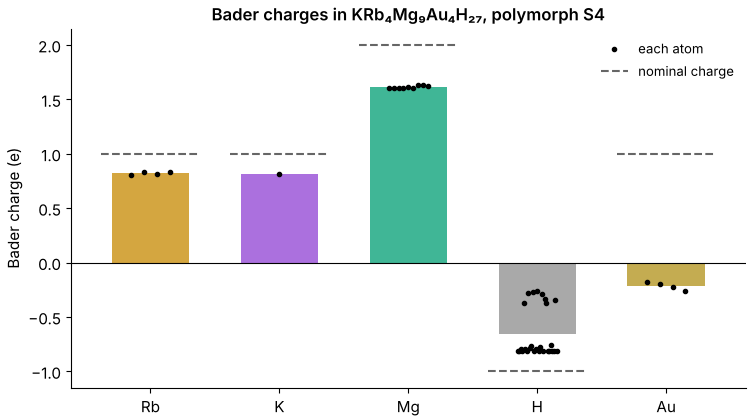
The Bader charge of each atom (dots) and each element's mean (bars), with the assumed nominal charges (dashed).

Neighbours are pairs with no third atom in the sphere that they span, and within 1.2 times either atom's nearest distance, with each distance scaled by the two covalent radii. A contact with under a fifth of the density of the densest one between the same elements is left out, as is one whose line dips twice. Along each pair's straight line the density of all electrons was interpolated, and its least value found. That lies close to the bond critical point of an unbent bond. It is low where closed shells touch, and higher where electrons are shared. Its place divides the distance into two radii.

| Pair | Distance (Å) | In the cell | Least density (e/Å³) | First radius (Å) | Second radius (Å) |
| --- | --- | --- | --- | --- | --- |
| H14–Au1 | 1.626 | 1 | 0.974 | 0.52 | 1.11 |
| H11–Au4 | 1.628 | 1 | 0.971 | 0.52 | 1.11 |
| H8–Au2 | 1.629 | 1 | 0.963 | 0.52 | 1.11 |
| H17–Au3 | 1.633 | 1 | 0.957 | 0.52 | 1.11 |
| H26–Au3 | 1.643 | 1 | 0.923 | 0.53 | 1.12 |
| H19–Au4 | 1.651 | 1 | 0.912 | 0.54 | 1.11 |
| H20–Au2 | 1.652 | 1 | 0.897 | 0.53 | 1.12 |
| H5–Au1 | 1.654 | 1 | 0.893 | 0.55 | 1.11 |
| Mg4–H10 | 1.877 | 1 | 0.245 | 0.94 | 0.94 |
| Mg1–H9 | 1.882 | 1 | 0.245 | 0.94 | 0.94 |
| Mg2–H6 | 1.883 | 1 | 0.242 | 0.94 | 0.94 |
| Mg3–H6 | 1.883 | 1 | 0.241 | 0.94 | 0.94 |
| Mg6–H16 | 1.885 | 1 | 0.240 | 0.94 | 0.94 |
| Mg5–H10 | 1.889 | 1 | 0.236 | 0.94 | 0.94 |
| Mg9–H23 | 1.889 | 1 | 0.246 | 0.93 | 0.96 |
| Mg4–H16 | 1.893 | 1 | 0.238 | 0.95 | 0.95 |
| Mg3–H9 | 1.899 | 1 | 0.233 | 0.95 | 0.95 |
| Mg6–H13 | 1.902 | 1 | 0.234 | 0.93 | 0.97 |
| Mg1–H3 | 1.907 | 1 | 0.233 | 0.93 | 0.97 |
| Mg7–H21 | 1.917 | 1 | 0.216 | 0.96 | 0.96 |
| Mg5–H13 | 1.923 | 1 | 0.223 | 0.94 | 0.98 |
| Mg2–H3 | 1.925 | 1 | 0.221 | 0.94 | 0.98 |
| Mg9–H27 | 1.938 | 1 | 0.202 | 0.95 | 0.99 |
| Mg2–H22 | 1.940 | 1 | 0.198 | 0.95 | 0.99 |
| Mg4–H27 | 1.948 | 1 | 0.189 | 0.95 | 0.99 |
| Mg7–H25 | 1.949 | 1 | 0.199 | 0.96 | 0.99 |
| Mg9–H25 | 1.953 | 1 | 0.196 | 0.96 | 1.00 |
| Mg3–H25 | 1.959 | 1 | 0.183 | 0.96 | 1.00 |
| Mg8–H24 | 1.959 | 1 | 0.200 | 0.96 | 1.00 |
| Mg4–H18 | 1.969 | 1 | 0.196 | 0.96 | 1.00 |
| Mg5–H21 | 1.969 | 1 | 0.183 | 0.96 | 1.00 |
| Mg6–H24 | 1.972 | 1 | 0.181 | 0.97 | 1.01 |
| Mg1–H1 | 1.974 | 1 | 0.197 | 0.97 | 1.01 |
| Mg9–H5 | 1.978 | 1 | 0.173 | 0.97 | 1.01 |
| Mg5–H15 | 1.984 | 1 | 0.193 | 0.97 | 1.01 |
| Mg2–H1 | 1.985 | 1 | 0.191 | 0.97 | 1.01 |
| Mg7–H27 | 1.985 | 1 | 0.184 | 0.97 | 1.01 |
| Mg7–H2 | 1.986 | 1 | 0.184 | 0.97 | 1.01 |
| Mg6–H18 | 1.987 | 1 | 0.188 | 0.97 | 1.01 |
| Mg8–H19 | 1.987 | 1 | 0.190 | 0.97 | 1.01 |
| Mg2–H12 | 1.990 | 1 | 0.188 | 0.98 | 1.01 |
| Mg1–H7 | 1.995 | 1 | 0.188 | 0.98 | 1.02 |
| Mg4–H1 | 1.996 | 1 | 0.180 | 0.98 | 1.02 |
| Mg8–H22 | 1.996 | 1 | 0.185 | 0.98 | 1.02 |
| Mg9–H22 | 1.997 | 1 | 0.181 | 0.98 | 1.02 |
| Mg3–H15 | 2.001 | 1 | 0.182 | 0.98 | 1.02 |
| Mg1–H2 | 2.003 | 1 | 0.170 | 0.98 | 1.02 |
| Mg1–H18 | 2.008 | 1 | 0.176 | 0.98 | 1.02 |
| Mg3–H7 | 2.009 | 1 | 0.184 | 0.96 | 1.04 |
| Mg6–H15 | 2.010 | 1 | 0.183 | 0.96 | 1.05 |
| Mg4–H12 | 2.011 | 1 | 0.182 | 0.97 | 1.05 |
| Mg9–H24 | 2.015 | 1 | 0.175 | 0.99 | 1.03 |
| Mg7–H20 | 2.020 | 1 | 0.156 | 0.99 | 1.03 |
| Mg3–H4 | 2.021 | 1 | 0.180 | 0.97 | 1.05 |
| Mg5–H12 | 2.021 | 1 | 0.178 | 0.97 | 1.05 |
| Mg2–H4 | 2.024 | 1 | 0.177 | 0.97 | 1.05 |
| Mg7–H26 | 2.025 | 1 | 0.159 | 0.99 | 1.03 |
| Mg5–H4 | 2.031 | 1 | 0.172 | 0.97 | 1.06 |
| Mg8–H23 | 2.040 | 1 | 0.180 | 0.98 | 1.06 |
| Mg8–H2 | 2.063 | 1 | 0.158 | 0.99 | 1.07 |
| Mg6–H7 | 2.072 | 1 | 0.157 | 0.99 | 1.08 |
| Mg8–H21 | 2.109 | 1 | 0.143 | 1.01 | 1.10 |
| Au1–Au2 | 3.103 | 1 | 0.181 | 1.55 | 1.55 |
| Au1–Au4 | 3.155 | 1 | 0.170 | 1.58 | 1.58 |
| Au3–Au4 | 3.185 | 1 | 0.159 | 1.59 | 1.59 |
| K–H23 | 2.454 | 1 | 0.121 | 1.40 | 1.06 |
| K–H18 | 2.518 | 1 | 0.103 | 1.44 | 1.08 |
| K–H8 | 2.651 | 1 | 0.082 | 1.48 | 1.17 |
| Rb1–Au2 | 3.330 | 1 | 0.095 | 1.60 | 1.73 |
| Rb1–Au1 | 3.475 | 1 | 0.072 | 1.63 | 1.84 |
| Rb1–H22 | 2.691 | 1 | 0.099 | 1.56 | 1.13 |
| Rb2–H6 | 2.711 | 1 | 0.097 | 1.57 | 1.14 |
| Rb1–H1 | 2.732 | 1 | 0.088 | 1.58 | 1.15 |
| Rb3–H17 | 2.755 | 1 | 0.083 | 1.60 | 1.16 |
| Rb3–H11 | 2.771 | 1 | 0.078 | 1.61 | 1.16 |
| Rb3–H8 | 2.771 | 1 | 0.079 | 1.61 | 1.16 |
| Rb2–H19 | 2.774 | 1 | 0.074 | 1.61 | 1.17 |
| Rb4–H17 | 2.784 | 1 | 0.076 | 1.61 | 1.17 |
| Rb2–H8 | 2.785 | 1 | 0.075 | 1.62 | 1.17 |
| Rb4–H11 | 2.786 | 1 | 0.076 | 1.62 | 1.17 |
| Rb3–H14 | 2.807 | 1 | 0.072 | 1.63 | 1.18 |
| Rb3–H9 | 2.872 | 1 | 0.067 | 1.64 | 1.23 |
| Rb2–H14 | 2.877 | 1 | 0.064 | 1.67 | 1.21 |
| Rb3–H16 | 2.888 | 1 | 0.065 | 1.65 | 1.24 |
| Rb4–H5 | 2.888 | 1 | 0.063 | 1.68 | 1.21 |
| Rb3–H10 | 2.897 | 1 | 0.065 | 1.65 | 1.25 |
| Rb1–H17 | 2.900 | 1 | 0.068 | 1.65 | 1.25 |
| Rb4–H13 | 2.910 | 1 | 0.068 | 1.66 | 1.25 |
| Rb4–H7 | 2.925 | 1 | 0.062 | 1.67 | 1.26 |
| Rb3–H3 | 2.966 | 1 | 0.058 | 1.69 | 1.28 |
| Rb1–H20 | 2.971 | 1 | 0.068 | 1.66 | 1.31 |
| Rb4–H4 | 2.998 | 1 | 0.055 | 1.71 | 1.29 |
| Rb2–H12 | 3.117 | 1 | 0.044 | 1.75 | 1.37 |
| Rb1–H2 | 3.118 | 1 | 0.049 | 1.71 | 1.40 |
| Rb2–H15 | 3.352 | 1 | 0.030 | 1.84 | 1.51 |
| Rb1–H24 | 3.421 | 1 | 0.032 | 1.85 | 1.57 |
| K–Au3 | 3.416 | 1 | 0.061 | 1.54 | 1.88 |
| K–Au4 | 3.580 | 1 | 0.045 | 1.61 | 1.97 |
| Rb1–Rb2 | 4.045 | 1 | 0.016 | 2.02 | 2.02 |
| K–Rb4 | 4.154 | 1 | 0.012 | 1.99 | 2.16 |

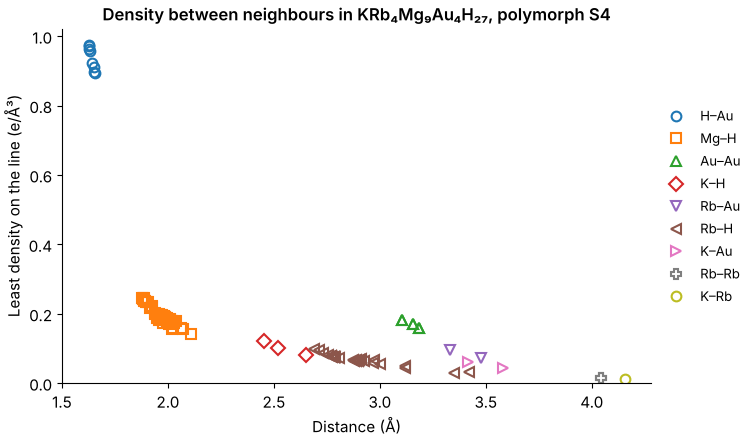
The least electron density on the straight line between each pair of neighbours, against their distance.

This is the density in e/Å³ along the densest contact of each pair of elements, against the share of the way from the first atom to the second.

| Share | H–Au, 1.63 Å | Mg–H, 1.89 Å | Au–Au, 3.10 Å | K–H, 2.45 Å | Rb–Au, 3.33 Å | Rb–H, 2.69 Å | K–Au, 3.42 Å | Rb–Rb, 4.04 Å | K–Rb, 4.15 Å |
| --- | --- | --- | --- | --- | --- | --- | --- | --- | --- |
| 0.15 | 1.41 | 20.6 | 15.3 | 5.83 | 4.88 | 12.6 | 3.7 | 2.82 | 2.62 |
| 0.20 | 1.19 | 9.22 | 6.24 | 3.89 | 2.27 | 3.82 | 2.04 | 1.38 | 1.03 |
| 0.25 | 1.05 | 3.91 | 2.57 | 2.68 | 1.24 | 2.22 | 0.906 | 0.595 | 0.35 |
| 0.30 | 0.98 | 1.66 | 1.13 | 1.59 | 0.617 | 1.37 | 0.375 | 0.237 | 0.116 |
| 0.35 | 0.992 | 0.75 | 0.555 | 0.875 | 0.296 | 0.79 | 0.158 | 0.0934 | 0.0417 |
| 0.40 | 1.11 | 0.394 | 0.311 | 0.469 | 0.153 | 0.438 | 0.0801 | 0.0392 | 0.0188 |
| 0.45 | 1.4 | 0.27 | 0.21 | 0.259 | 0.101 | 0.243 | 0.0615 | 0.0205 | 0.0125 |
| 0.50 | 1.96 | 0.246 | 0.181 | 0.16 | 0.0997 | 0.146 | 0.0739 | 0.0159 | 0.012 |
| 0.55 | 3.01 | 0.269 | 0.21 | 0.124 | 0.139 | 0.105 | 0.114 | 0.0203 | 0.0166 |
| 0.60 | 4.88 | 0.319 | 0.312 | 0.127 | 0.227 | 0.101 | 0.196 | 0.039 | 0.0317 |
| 0.65 | 8.06 | 0.389 | 0.556 | 0.16 | 0.412 | 0.124 | 0.361 | 0.0932 | 0.0765 |
| 0.70 | 13.3 | 0.487 | 1.13 | 0.22 | 0.84 | 0.176 | 0.741 | 0.237 | 0.2 |
| 0.75 | 23.3 | 0.627 | 2.57 | 0.316 | 1.92 | 0.263 | 1.71 | 0.597 | 0.523 |
| 0.80 | 56.9 | 0.823 | 6.24 | 0.473 | 4.85 | 0.409 | 4.4 | 1.38 | 1.26 |
| 0.85 | 193 | 1.09 | 15.3 | 0.727 | 12.6 | 0.659 | 11.7 | 2.83 | 2.65 |

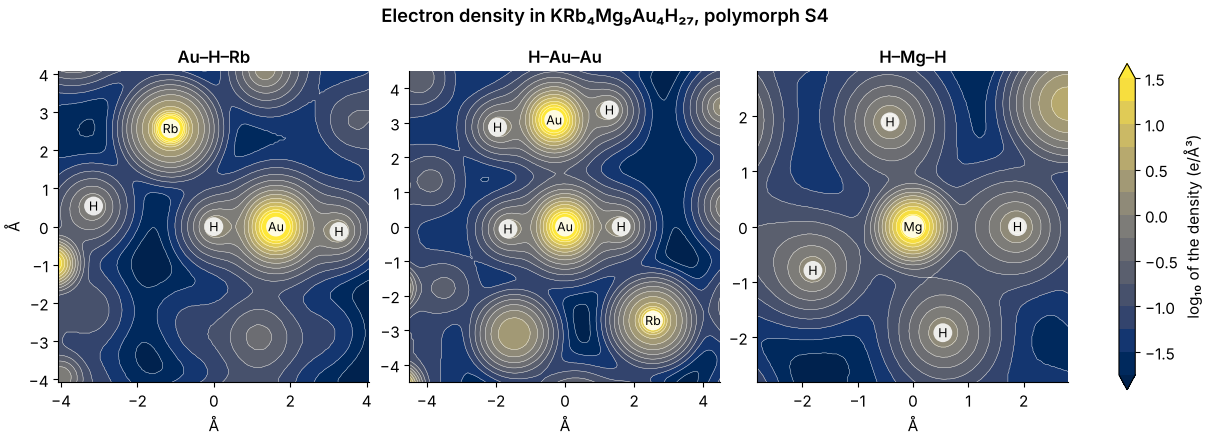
The density of all electrons in planes through Au–H–Rb, H–Au–Au and H–Mg–H, with contours a quarter of a decade apart. Atoms within 0.35 Å of a plane are labelled.

The electron localisation function, ELF, is near 1 where electrons pair, 0.5 in a uniform gas, and near 0 between closed shells. It was found from the smooth valence orbitals on a grid of 54×56×60 points, so it is only qualitative near a nucleus, and means nothing inside the cores. These are its values along the same lines.

| Share | H–Au | Mg–H | Au–Au | K–H | Rb–Au | Rb–H | K–Au | Rb–Rb | K–Rb |
| --- | --- | --- | --- | --- | --- | --- | --- | --- | --- |
| 0.25 | 0.84 | 0.07 | 0.52 | 0.87 | 0.88 | 0.89 | 0.84 | 0.85 | 0.73 |
| 0.30 | 0.64 | 0.30 | 0.42 | 0.86 | 0.81 | 0.89 | 0.67 | 0.69 | 0.38 |
| 0.35 | 0.44 | 0.57 | 0.34 | 0.81 | 0.56 | 0.85 | 0.26 | 0.36 | 0.07 |
| 0.40 | 0.33 | 0.77 | 0.26 | 0.62 | 0.17 | 0.73 | 0.04 | 0.07 | 0.01 |
| 0.45 | 0.31 | 0.89 | 0.17 | 0.29 | 0.05 | 0.44 | 0.03 | 0.01 | 0.01 |
| 0.50 | 0.34 | 0.95 | 0.13 | 0.10 | 0.07 | 0.14 | 0.09 | 0.01 | 0.01 |
| 0.55 | 0.42 | 0.98 | 0.17 | 0.06 | 0.19 | 0.06 | 0.24 | 0.01 | 0.01 |
| 0.60 | 0.50 | 0.99 | 0.26 | 0.12 | 0.31 | 0.08 | 0.33 | 0.07 | 0.05 |
| 0.65 | 0.56 | 0.99 | 0.34 | 0.49 | 0.37 | 0.32 | 0.37 | 0.39 | 0.30 |
| 0.70 | 0.60 | 1.00 | 0.42 | 0.89 | 0.42 | 0.78 | 0.41 | 0.71 | 0.66 |
| 0.75 | 0.61 | 1.00 | 0.52 | 0.99 | 0.50 | 0.97 | 0.49 | 0.85 | 0.84 |

| Pair | Mean ELF where the density is least |
| --- | --- |
| H–Au | 0.53 |
| Mg–H | 0.88 |
| Au–Au | 0.13 |
| K–H | 0.05 |
| Rb–Au | 0.05 |
| Rb–H | 0.04 |
| K–Au | 0.02 |
| Rb–Rb | 0.01 |
| K–Rb | 0.01 |

Only the outer shell of Mg counts in this ELF, which raises it beside that element even where a bond is ionic. A high value there doesn't show covalent bonding.

Its maxima above 0.6 that lie over 0.45 Å from every nucleus mark bonding pairs, lone pairs, or the closed outer shell of an anion or a cation. One this close to a heavy atom can lie inside its core. In a void with almost no density the function is unreliable. Those over 0.5 Å beyond the nearest atom's covalent radius aren't listed. This is the highest beside each site.

| Nearest site | ELF | Fractional position | Distance (Å) | Next nearest | Its distance (Å) |
| --- | --- | --- | --- | --- | --- |
| Rb2 | 0.90 | 0.315 0.107 0.300 | 0.78 | H6 | 2.39 |
| Rb1 | 0.90 | 0.611 0.500 0.800 | 0.77 | H1 | 2.32 |
| Rb4 | 0.90 | 0.037 0.446 0.883 | 0.75 | H11 | 2.36 |
| Rb3 | 0.90 | 0.648 0.196 0.033 | 0.77 | H9 | 2.45 |
| K | 0.88 | 0.759 0.036 0.433 | 0.67 | H18 | 2.22 |
| Au4 | 0.64 | 0.593 0.125 0.683 | 0.51 | H19 | 1.36 |
| Au1 | 0.64 | 0.796 0.429 0.533 | 0.51 | H5 | 1.42 |
| Au2 | 0.64 | 0.056 0.464 0.517 | 0.52 | H20 | 1.39 |
| Au3 | 0.64 | 0.278 0.143 0.767 | 0.51 | H17 | 1.36 |

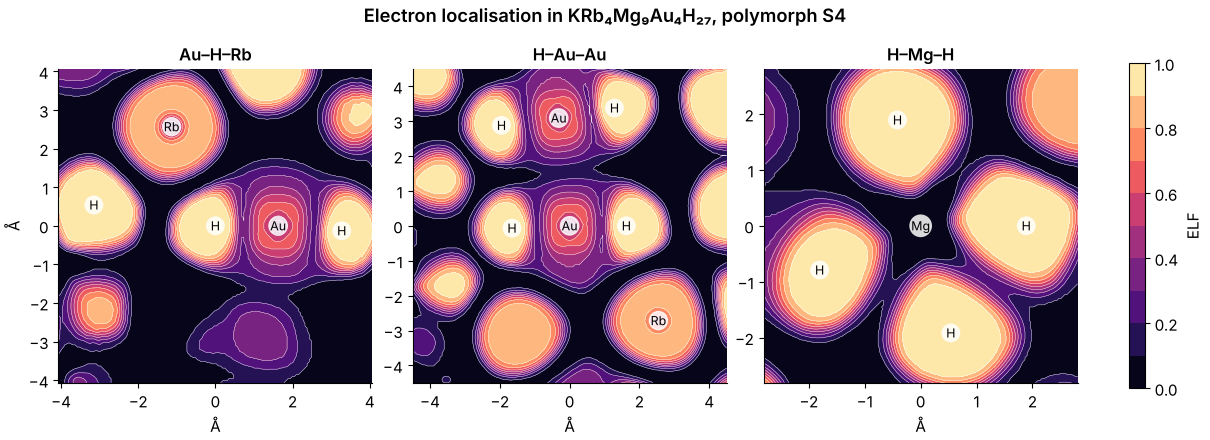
The electron localisation function of the valence electrons in planes through Au–H–Rb, H–Au–Au and H–Mg–H. Atoms within 0.35 Å of a plane are labelled, and values inside their cores mean nothing. Any specks or ragged edges where the density is low are numerical noise.

VASP averages an electron's electrostatic energy in the smooth density over a small sphere round each nucleus. Between atoms of one element, a lower energy tends to bind the core electrons more tightly. It isn't a core level, which also feels exchange and correlation, and the true shape of the atom's own shells inside its sphere. So calculated core levels can split by more or less. These are VASP's values in eV, with the atoms in order of atomic number.

```
 average (electrostatic) potential at core
       1 -33.3716       2 -33.5974       3 -32.8013       4 -33.0858       5 -34.8052
       6 -32.8572       7 -33.2100       8 -34.5084       9 -32.8480      10 -32.9386
      11 -34.5099      12 -33.1862      13 -32.8287      14 -34.4762      15 -33.1705
      16 -32.8071      17 -34.3981      18 -33.4044      19 -34.9088      20 -34.7392
      21 -33.4307      22 -33.5079      23 -32.5332      24 -33.4668      25 -33.6396
      26 -34.7616      27 -33.6488      28 -42.7605      29 -42.6864      30 -42.7174
      31 -42.6817      32 -42.7291      33 -42.7667      34 -43.4519      35 -43.5235
      36 -43.0909      37 -85.3053      38 -60.1811      39 -60.3124      40 -59.8936
      41 -60.1801      42 -98.3824      43 -98.3017      44 -98.2861      45 -98.5467
```

| Site | Energy at the core (eV) | Below the element's mean (eV) | Madelung potential of the Bader charges (V) | Of the nominal charges (V) |
| --- | --- | --- | --- | --- |
| K | -85.305 | 0.00 | -7.24 | -9.02 |
| Rb1 | -60.181 | +0.04 | -6.70 | -7.85 |
| Rb2 | -60.312 | +0.17 | -7.06 | -9.37 |
| Rb3 | -59.894 | -0.25 | -7.73 | -10.91 |
| Rb4 | -60.180 | +0.04 | -7.23 | -9.41 |
| Mg1 | -42.761 | -0.17 | -16.43 | -21.23 |
| Mg2 | -42.686 | -0.25 | -16.53 | -21.49 |
| Mg3 | -42.717 | -0.22 | -16.64 | -21.74 |
| Mg4 | -42.682 | -0.25 | -16.69 | -21.36 |
| Mg5 | -42.729 | -0.21 | -16.69 | -21.61 |
| Mg6 | -42.767 | -0.17 | -16.61 | -21.33 |
| Mg7 | -43.452 | +0.52 | -16.26 | -21.28 |
| Mg8 | -43.523 | +0.59 | -15.91 | -19.94 |
| Mg9 | -43.091 | +0.16 | -16.42 | -21.18 |
| H1 | -33.372 | -0.24 | +11.65 | +13.51 |
| H2 | -33.597 | -0.01 | +11.73 | +14.11 |
| H3 | -32.801 | -0.81 | +10.03 | +11.82 |
| H4 | -33.086 | -0.52 | +11.17 | +12.44 |
| H5 | -34.805 | +1.20 | +3.17 | +11.55 |
| H6 | -32.857 | -0.75 | +10.31 | +12.05 |
| H7 | -33.210 | -0.40 | +11.24 | +12.73 |
| H8 | -34.508 | +0.90 | +1.14 | +9.81 |
| H9 | -32.848 | -0.76 | +10.02 | +11.84 |
| H10 | -32.939 | -0.67 | +9.52 | +12.20 |
| H11 | -34.510 | +0.90 | +0.65 | +9.72 |
| H12 | -33.186 | -0.42 | +11.37 | +12.72 |
| H13 | -32.829 | -0.78 | +9.82 | +11.74 |
| H14 | -34.476 | +0.87 | +0.57 | +9.29 |
| H15 | -33.170 | -0.44 | +11.31 | +12.58 |
| H16 | -32.807 | -0.80 | +9.62 | +12.00 |
| H17 | -34.398 | +0.79 | +1.13 | +9.97 |
| H18 | -33.404 | -0.20 | +12.00 | +13.94 |
| H19 | -34.909 | +1.30 | +2.94 | +11.65 |
| H20 | -34.739 | +1.13 | +3.24 | +11.57 |
| H21 | -33.431 | -0.18 | +11.46 | +13.26 |
| H22 | -33.508 | -0.10 | +11.91 | +13.96 |
| H23 | -32.533 | -1.08 | +9.60 | +12.75 |
| H24 | -33.467 | -0.14 | +11.64 | +14.18 |
| H25 | -33.640 | +0.03 | +11.89 | +13.65 |
| H26 | -34.762 | +1.15 | +2.97 | +11.41 |
| H27 | -33.649 | +0.04 | +12.03 | +14.31 |
| Au1 | -98.382 | 0.00 | -1.70 | -11.88 |
| Au2 | -98.302 | -0.08 | -1.38 | -11.95 |
| Au3 | -98.286 | -0.09 | -0.85 | -11.58 |
| Au4 | -98.547 | +0.17 | -0.44 | -11.14 |

The Madelung potentials are Ewald sums over point charges at the other nuclei. A higher one binds electrons more tightly, but it leaves out the atom's own charge and the shapes of its neighbours, so it need not follow small shifts. Their energy, E = ½ Σ qV, is -4.89 eV per atom with the Bader charges and -8.96 with the nominal ones.

## Thermal expansion and heat capacity of polymorph S4

The phonons here are calculated in the learned interatomic potential that was used for the structure search.

A harmonic crystal doesn't expand. A real one does because its frequencies change with strain, so that straining it can lower the phonons' free energy at the cost of some elastic energy. Two routes are taken. The first expands to first order about the static structure, which gives every direction. The second finds the least of the free energy over several volumes, which also gives the bulk modulus against temperature, but it keeps the static shape of the cell at each volume. Neither includes the change of frequency that the phonons' own amplitudes bring.

### Polymorph S4

The structure (P1, 45 atoms) was taken from DFT and relaxed again in the learned potential, since phonons need a structure at rest in the forces that are used. Its volume went from 14.627 to 14.750 Å³ per atom, a change of 0.8%, and the furthest that an atom moved within the cell was 0.154 Å. The conventional cell is then a = 8.702, b = 9.311 and c = 9.567 Å, with α = 97.4°, β = 116.4° and γ = 100.3°.

The force constants come from moving each of the 45 atoms of the primitive cell by ±0.02 Å along three axes, in a supercell of 2745 atoms whose shortest repeat is 36.0 Å. On a mesh of 8×6×8 wave vectors, which avoids Γ, the frequencies reach 63.14 THz and average 19.99 THz. The lowest is 0.18 THz, so none is imaginary.

The mesh's modes are spread as follows, per atom of the crystal. Each mode is divided among the elements by their shares of its kinetic energy.

| Frequency (THz) | All | H | Mg | K | Rb | Au |
| --- | --- | --- | --- | --- | --- | --- |
| 0.00 to 2.10 | 0.3964 | 0.0042 | 0.0190 | 0.0114 | 0.1354 | 0.2264 |
| 2.10 to 4.21 | 0.2959 | 0.0067 | 0.0799 | 0.0479 | 0.1250 | 0.0365 |
| 4.21 to 6.31 | 0.2575 | 0.0108 | 0.2353 | 0.0052 | 0.0049 | 0.0014 |
| 6.31 to 8.42 | 0.1225 | 0.0048 | 0.1155 | 0.0013 | 0.0005 | 0.0003 |
| 8.42 to 10.52 | 0.0721 | 0.0033 | 0.0686 | 0.0001 | 0.0001 | 0.0000 |
| 10.52 to 12.63 | 0.1000 | 0.0445 | 0.0551 | 0.0001 | 0.0002 | 0.0001 |
| 12.63 to 14.73 | 0.0892 | 0.0848 | 0.0038 | 0.0003 | 0.0002 | 0.0001 |
| 14.73 to 16.84 | 0.1108 | 0.1062 | 0.0042 | 0.0001 | 0.0001 | 0.0002 |
| 16.84 to 18.94 | 0.0889 | 0.0872 | 0.0015 | 0.0001 | 0.0001 | 0.0001 |
| 18.94 to 21.05 | 0.0887 | 0.0866 | 0.0019 | 0.0000 | 0.0000 | 0.0000 |
| 21.05 to 23.15 | 0.0465 | 0.0454 | 0.0011 | 0.0000 | 0.0000 | 0.0000 |
| 23.15 to 25.26 | 0.1066 | 0.1049 | 0.0015 | 0.0000 | 0.0000 | 0.0002 |
| 25.26 to 27.36 | 0.1706 | 0.1686 | 0.0017 | 0.0000 | 0.0000 | 0.0003 |
| 27.36 to 29.47 | 0.1837 | 0.1804 | 0.0030 | 0.0000 | 0.0000 | 0.0002 |
| 29.47 to 31.57 | 0.0979 | 0.0961 | 0.0018 | 0.0000 | 0.0000 | 0.0000 |
| 31.57 to 33.68 | 0.1659 | 0.1638 | 0.0020 | 0.0000 | 0.0000 | 0.0000 |
| 33.68 to 35.78 | 0.1685 | 0.1668 | 0.0017 | 0.0000 | 0.0000 | 0.0000 |
| 35.78 to 37.89 | 0.0854 | 0.0845 | 0.0009 | 0.0000 | 0.0000 | 0.0000 |
| 37.89 to 39.99 | 0.0865 | 0.0853 | 0.0011 | 0.0000 | 0.0000 | 0.0000 |
| 39.99 to 42.10 | 0.0664 | 0.0660 | 0.0004 | 0.0000 | 0.0000 | 0.0000 |
| 42.10 to 44.20 | 0.0222 | 0.0221 | 0.0001 | 0.0000 | 0.0000 | 0.0000 |
| 52.62 to 54.73 | 0.0654 | 0.0648 | 0.0000 | 0.0000 | 0.0000 | 0.0006 |
| 54.73 to 56.83 | 0.0235 | 0.0233 | 0.0000 | 0.0000 | 0.0000 | 0.0002 |
| 61.04 to 63.15 | 0.0889 | 0.0889 | 0.0000 | 0.0000 | 0.0000 | 0.0000 |

#### Heat capacity and entropy

With x = hν/kT, a mode adds k·x²eˣ/(eˣ − 1)² to the heat capacity, k[x/(eˣ − 1) − ln(1 − e⁻ˣ)] to the entropy, and hν/2 + kT ln(1 − e⁻ˣ) to the free energy. These are averaged over the mesh, and given per atom. The mean square frequency is 660.29 THz², which corresponds to a Debye temperature of (h/k)·√(5⟨ν²⟩/3) = 1592 K.

| T (K) | Free energy (meV) | Energy (meV) | Entropy (k) | Cv (k) | Cv (J/(g K)) |
| --- | --- | --- | --- | --- | --- |
| 0 | 123.99 | 123.99 | 0.0000 | 0.0000 | 0.0000 |
| 30 | 123.82 | 124.34 | 0.2012 | 0.3410 | 0.0902 |
| 40 | 123.60 | 124.69 | 0.3156 | 0.4562 | 0.1206 |
| 50 | 123.28 | 125.12 | 0.4280 | 0.5523 | 0.1461 |
| 75 | 122.07 | 126.53 | 0.6893 | 0.7386 | 0.1953 |
| 100 | 120.33 | 128.27 | 0.9215 | 0.8765 | 0.2318 |
| 125 | 118.12 | 130.28 | 1.1295 | 0.9885 | 0.2614 |
| 150 | 115.48 | 132.52 | 1.3186 | 1.0875 | 0.2876 |
| 200 | 109.05 | 137.60 | 1.6567 | 1.2701 | 0.3359 |
| 250 | 101.25 | 143.46 | 1.9591 | 1.4457 | 0.3823 |
| 300 | 92.20 | 150.05 | 2.2377 | 1.6137 | 0.4268 |
| 350 | 81.99 | 157.34 | 2.4983 | 1.7693 | 0.4679 |
| 400 | 70.70 | 165.28 | 2.7439 | 1.9093 | 0.5049 |
| 450 | 58.37 | 173.77 | 2.9760 | 2.0329 | 0.5376 |
| 500 | 45.07 | 182.77 | 3.1960 | 2.1408 | 0.5662 |
| 600 | 15.75 | 202.01 | 3.6025 | 2.3159 | 0.6125 |
| 700 | −16.91 | 222.56 | 3.9699 | 2.4476 | 0.6473 |
| 800 | −52.58 | 244.10 | 4.3035 | 2.5475 | 0.6737 |
| 900 | −90.99 | 266.40 | 4.6082 | 2.6242 | 0.6940 |
| 1000 | −131.93 | 289.28 | 4.8879 | 2.6839 | 0.7098 |

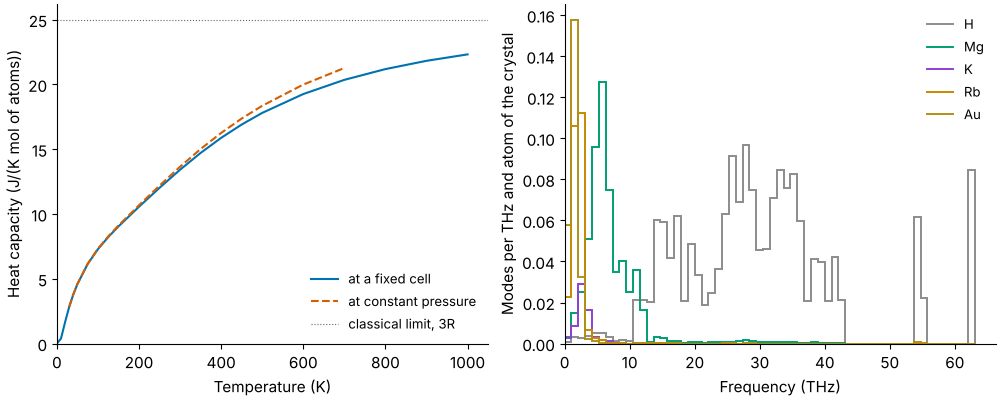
The lattice's heat capacity in S4 (left), and the density of the phonons from which it comes, divided among the elements by their shares of each mode's kinetic energy (right). The curve at constant pressure ends before the strain from warming passes 1.7% in the mean or 3% in one direction.

#### Stiffness

The cell was strained by ±0.6% in each of the six Voigt directions, with shears as engineering strains, and its atoms were relaxed each time. x, y and z are the Cartesian axes in which the conventional cell's unit vectors are a = (1.000, −0.001, 0.000), b = (−0.178, 0.984, 0.000), c = (−0.445, −0.211, 0.870). Stresses are in GPa, and positive in tension.

| Strain | xx | yy | zz | yz | xz | xy | Energy (meV/atom) | Largest shift (Å) |
| --- | --- | --- | --- | --- | --- | --- | --- | --- |
| +xx | 0.448 | 0.066 | 0.072 | −0.004 | −0.008 | −0.007 | 0.125 | 0.013 |
| −xx | −0.465 | −0.069 | −0.074 | 0.003 | 0.007 | 0.008 | 0.128 | 0.013 |
| +yy | 0.066 | 0.149 | 0.068 | 0.022 | 0.005 | 0.007 | 0.041 | 0.025 |
| −yy | −0.070 | −0.156 | −0.070 | −0.022 | −0.004 | −0.007 | 0.043 | 0.026 |
| +zz | 0.072 | 0.068 | 0.258 | −0.002 | −0.009 | −0.001 | 0.072 | 0.021 |
| −zz | −0.075 | −0.071 | −0.265 | 0.001 | 0.010 | 0.002 | 0.073 | 0.023 |
| +yz | −0.004 | 0.022 | −0.002 | 0.074 | 0.001 | −0.003 | 0.020 | 0.011 |
| −yz | 0.003 | −0.023 | 0.001 | −0.074 | 0.000 | 0.004 | 0.020 | 0.011 |
| +xz | −0.008 | 0.005 | −0.010 | 0.001 | 0.061 | −0.019 | 0.017 | 0.025 |
| −xz | 0.008 | −0.005 | 0.010 | 0.000 | −0.060 | 0.020 | 0.017 | 0.026 |
| +xy | −0.008 | 0.007 | −0.002 | −0.004 | −0.019 | 0.034 | 0.009 | 0.015 |
| −xy | 0.008 | −0.008 | 0.001 | 0.004 | 0.020 | −0.033 | 0.009 | 0.016 |

Each column of the stiffness is the difference between two such stresses over 0.012. So C₁₁ = (0.448 − (−0.465))/0.012 = 76.1 GPa. Making the matrix symmetric and giving it the relaxed structure's symmetry changes no entry by more than 0.1 GPa.

| C (GPa) | xx | yy | zz | yz | xz | xy |
| --- | --- | --- | --- | --- | --- | --- |
| xx | 76.1 | 11.3 | 12.2 | −0.6 | −1.3 | −1.3 |
| yy | 11.3 | 25.4 | 11.6 | 3.7 | 0.8 | 1.2 |
| zz | 12.2 | 11.6 | 43.6 | −0.2 | −1.6 | −0.3 |
| yz | −0.6 | 3.7 | −0.2 | 12.3 | 0.1 | −0.6 |
| xz | −1.3 | 0.8 | −1.6 | 0.1 | 10.1 | −3.3 |
| xy | −1.3 | 1.2 | −0.3 | −0.6 | −3.3 | 5.6 |

Its least eigenvalue is 3.5 GPa, so it resists every strain. Its inverse is the compliance S, and one over the sum of S's upper left nine entries is the static bulk modulus under even pressure, 19.5 GPa.

#### Grüneisen parameters

The force constants were calculated again in each of the twelve strained cells. A mode with eigenvector e and angular frequency ω then has γᵢ = −⟨e|∂D/∂εᵢ|e⟩/(2ω²) = −∂ln ω/∂εᵢ, where D is the dynamical matrix, and its volume parameter is the mean of γ along x, y and z. The optical modes at Γ are these. Modes within 0.005 THz share their mean. No separate long-range electric term is added to the phonons, so the splitting of longitudinal from transverse optical modes is missing at Γ and rough near it.

| Mode | THz | Mostly | γ xx | γ yy | γ zz | γ volume |
| --- | --- | --- | --- | --- | --- | --- |
| 4 | 0.98 | Au 70% | 1.13 | −0.32 | 0.52 | 0.44 |
| 5 | 1.04 | Au 38% | 1.53 | −1.37 | −1.39 | −0.41 |
| 6 | 1.12 | Au 75% | 0.42 | −0.14 | 1.71 | 0.66 |
| 7 | 1.15 | Au 51% | 1.56 | 1.08 | −1.17 | 0.49 |
| 8 | 1.33 | Au 73% | 1.31 | −0.07 | 0.52 | 0.59 |
| 9 | 1.34 | Au 80% | 0.54 | 1.45 | 0.58 | 0.86 |
| 10 | 1.42 | Au 49% | 0.73 | 1.23 | 0.03 | 0.66 |
| 11 | 1.46 | Rb 48% | 1.00 | 0.74 | −0.05 | 0.56 |
| 12 | 1.51 | Au 72% | 1.63 | 1.88 | 1.30 | 1.60 |
| 13 | 1.57 | Au 65% | 1.05 | 2.97 | 0.83 | 1.62 |
| 14 | 1.65 | Au 78% | 2.12 | 2.48 | 0.59 | 1.73 |
| 15 | 1.74 | Au 51% | 1.53 | 2.10 | 1.87 | 1.84 |
| 16 | 1.79 | Rb 45% | 1.04 | 1.14 | 1.52 | 1.24 |
| 17 | 1.89 | Rb 66% | 1.95 | 1.13 | 1.41 | 1.49 |
| 18 | 1.92 | Rb 70% | 2.05 | 1.82 | 0.97 | 1.61 |
| 19 | 2.02 | Rb 60% | 0.97 | 1.39 | 1.56 | 1.31 |
| 20 | 2.09 | Rb 53% | 2.35 | 1.39 | 1.74 | 1.83 |
| 21 | 2.14 | Rb 63% | 1.18 | 1.64 | 0.46 | 1.09 |
| 22 | 2.25 | Rb 66% | 1.80 | 1.64 | 2.14 | 1.86 |
| 23 | 2.50 | Rb 74% | 1.99 | 2.56 | 1.66 | 2.07 |
| 24 | 2.63 | Rb 63% | 1.43 | 0.58 | 1.43 | 1.15 |
| 25 | 2.82 | Rb 72% | 2.23 | 1.56 | 1.09 | 1.63 |
| 26 | 2.83 | K 53% | 2.05 | 1.71 | 0.56 | 1.44 |
| 27 | 2.88 | Rb 54% | 1.25 | 1.67 | 1.12 | 1.35 |
| 28 | 2.99 | Rb 71% | 1.24 | 1.87 | 1.01 | 1.37 |
| 29 | 3.62 | Mg 66% | 1.40 | 1.67 | 1.24 | 1.44 |
| 30 | 3.79 | K 49% | 1.03 | 2.05 | 0.93 | 1.34 |
| 31 | 3.97 | Mg 87% | 1.37 | 0.19 | 1.57 | 1.04 |
| 32 | 4.28 | Mg 81% | 0.90 | 1.12 | 0.69 | 0.90 |
| 33 | 4.58 | Mg 95% | 0.73 | 0.19 | 0.83 | 0.58 |
| 34 | 4.70 | Mg 88% | 0.03 | 1.51 | 0.37 | 0.64 |
| 35 | 4.83 | Mg 95% | 0.77 | 0.35 | 0.46 | 0.52 |
| 36 | 4.94 | Mg 93% | 0.06 | 0.66 | 1.04 | 0.59 |
| 37 | 5.01 | Mg 93% | 0.08 | 0.94 | 1.39 | 0.80 |
| 38 | 5.20 | Mg 89% | 0.03 | 0.95 | 1.39 | 0.79 |
| 39 | 5.30 | Mg 89% | 0.29 | 0.57 | 0.61 | 0.49 |
| 40 | 5.62 | Mg 90% | −0.14 | 0.89 | 1.62 | 0.79 |
| 41 | 5.82 | Mg 92% | −0.03 | 0.54 | 1.27 | 0.59 |
| 42 | 6.06 | Mg 96% | 0.45 | 0.30 | 1.19 | 0.65 |
| 43 | 6.13 | Mg 95% | 0.65 | 0.39 | 1.20 | 0.74 |
| 44 | 6.60 | Mg 92% | 0.96 | 1.53 | 0.63 | 1.04 |
| 45 | 6.98 | Mg 90% | 0.71 | 0.49 | 1.11 | 0.77 |
| 46 | 7.32 | Mg 97% | −0.25 | 0.53 | 1.89 | 0.72 |
| 47 | 7.48 | Mg 97% | 0.17 | 0.31 | 1.95 | 0.81 |
| 48 | 8.40 | Mg 96% | 0.19 | 0.49 | 1.56 | 0.74 |
| 49 | 9.05 | Mg 95% | 2.33 | 0.14 | 0.77 | 1.08 |
| 50 | 10.17 | Mg 95% | 2.62 | 0.01 | −0.01 | 0.87 |
| 51 | 10.25 | Mg 95% | 2.29 | 0.02 | 0.36 | 0.89 |
| 52 | 10.33 | Mg 96% | 2.42 | 0.14 | 0.06 | 0.87 |
| 53 | 10.59 | Mg 97% | 2.41 | 0.08 | 0.06 | 0.85 |
| 54 | 10.70 | Mg 97% | 2.30 | 0.08 | 0.10 | 0.83 |
| 55 | 11.28 | H 96% | 1.86 | 1.56 | 0.14 | 1.19 |
| 56 | 12.18 | H 97% | 2.66 | 1.07 | 1.14 | 1.62 |
| 57 | 12.82 | H 95% | 2.09 | 1.21 | 0.64 | 1.31 |
| 58 | 14.01 | H 97% | 1.62 | 1.07 | 0.52 | 1.07 |
| 59 | 14.19 | H 93% | 1.28 | 0.34 | 0.53 | 0.71 |
| 60 | 14.43 | H 95% | −0.19 | −0.13 | 0.12 | −0.06 |
| 61 | 14.68 | H 93% | −0.06 | 0.40 | −0.10 | 0.08 |
| 62 | 15.27 | H 96% | 0.21 | 0.18 | 0.41 | 0.27 |
| 63 | 15.33 | H 96% | 0.23 | 0.33 | 0.17 | 0.24 |
| 64 | 16.09 | H 98% | 0.74 | 0.97 | 0.66 | 0.79 |
| 65 | 16.74 | H 97% | 0.12 | 1.01 | 0.23 | 0.45 |
| 66 | 16.91 | H 97% | 0.43 | 1.48 | 0.93 | 0.95 |
| 67 | 17.29 | H 97% | 0.51 | 1.23 | 0.32 | 0.69 |
| 68 | 17.79 | H 99% | 0.21 | 0.45 | 0.26 | 0.31 |
| 69 | 18.13 | H 99% | −0.12 | 0.20 | 0.03 | 0.04 |
| 70 | 19.30 | H 98% | 0.11 | 0.18 | 0.30 | 0.20 |
| 71 | 19.73 | H 98% | 0.21 | 0.24 | 0.11 | 0.19 |
| 72 | 19.86 | H 96% | 0.18 | 0.35 | 1.05 | 0.53 |
| 73 | 20.59 | H 98% | 0.25 | 0.17 | 0.68 | 0.36 |
| 74 | 21.67 | H 98% | 0.53 | 0.55 | 0.66 | 0.58 |
| 75 | 22.45 | H 97% | 1.64 | 0.24 | 0.53 | 0.81 |
| 76 | 22.88 | H 98% | 2.09 | 0.46 | 1.37 | 1.31 |
| 77 | 23.23 | H 98% | 1.43 | 0.24 | 0.96 | 0.88 |
| 78 | 24.03 | H 98% | 1.01 | 0.23 | 0.77 | 0.67 |
| 79 | 24.49 | H 99% | 1.09 | 0.21 | 0.69 | 0.66 |
| 80 | 24.85 | H 99% | 0.84 | 0.56 | 0.67 | 0.69 |
| 81 | 25.47 | H 99% | 0.69 | 0.45 | 0.55 | 0.56 |
| 82 | 25.78 | H 99% | 0.82 | 0.60 | 0.58 | 0.66 |
| 83 | 25.92 | H 99% | 0.75 | 0.53 | 0.68 | 0.65 |
| 84 | 26.19 | H 98% | 1.24 | 0.36 | 0.80 | 0.80 |
| 85 | 26.35 | H 98% | 1.19 | 0.20 | 0.86 | 0.75 |
| 86 | 26.79 | H 99% | 1.44 | 0.15 | 0.64 | 0.74 |
| 87 | 26.99 | H 98% | 1.50 | 0.33 | 0.89 | 0.91 |
| 88 | 27.15 | H 99% | 1.64 | 0.24 | 0.64 | 0.84 |
| 89 | 27.37 | H 98% | 1.54 | 0.32 | 0.60 | 0.82 |
| 90 | 27.56 | H 99% | 1.08 | 0.55 | 0.64 | 0.76 |
| 91 | 28.15 | H 99% | 0.80 | 0.59 | 0.64 | 0.68 |
| 92 | 28.26 | H 99% | 0.68 | 0.66 | 0.60 | 0.65 |
| 93 | 28.47 | H 98% | 0.61 | 0.54 | 0.76 | 0.64 |
| 94 | 28.56 | H 98% | 0.49 | 0.52 | 0.36 | 0.46 |
| 95 | 29.06 | H 99% | 1.43 | 0.10 | 0.53 | 0.69 |
| 96 | 29.29 | H 99% | 1.22 | 0.41 | 0.91 | 0.85 |
| 97 | 29.40 | H 99% | 1.14 | 0.64 | 0.49 | 0.76 |
| 98 | 29.83 | H 98% | 1.10 | 0.53 | 0.43 | 0.69 |
| 99 | 30.51 | H 95% | 1.51 | 0.35 | 0.34 | 0.73 |
| 100 | 31.13 | H 98% | 1.76 | 0.20 | 0.43 | 0.80 |
| 101 | 31.95 | H 97% | 1.28 | 0.28 | 0.00 | 0.52 |
| 102 | 32.09 | H 99% | 1.12 | 0.16 | 0.57 | 0.62 |
| 103 | 32.42 | H 99% | 0.86 | 0.13 | 0.88 | 0.62 |
| 104 | 32.64 | H 99% | 0.90 | 0.17 | 0.68 | 0.58 |
| 105 | 32.75 | H 99% | 0.89 | 0.18 | 0.28 | 0.45 |
| 106 | 32.96 | H 99% | 0.50 | 0.21 | 0.50 | 0.40 |
| 107 | 33.13 | H 99% | 0.88 | 0.14 | 0.52 | 0.51 |
| 108 | 33.32 | H 98% | 1.26 | 0.25 | 0.54 | 0.68 |
| 109 | 33.58 | H 99% | 0.96 | 0.16 | 0.42 | 0.51 |
| 110 | 33.94 | H 99% | 0.98 | 0.15 | 0.83 | 0.66 |
| 111 | 34.02 | H 99% | 0.94 | 0.20 | 0.65 | 0.60 |
| 112 | 34.23 | H 99% | 1.03 | 0.19 | 0.88 | 0.70 |
| 113 | 34.85 | H 100% | 0.95 | 0.24 | 0.72 | 0.64 |
| 114 | 35.15 | H 99% | 0.96 | 0.08 | 0.48 | 0.51 |
| 115 | 35.65 | H 99% | 1.00 | 0.25 | 0.24 | 0.50 |
| 116 | 35.79 | H 99% | 0.98 | 0.24 | 0.60 | 0.61 |
| 117 | 36.35 | H 100% | 0.87 | 0.34 | 0.57 | 0.60 |
| 118 | 36.48 | H 100% | 1.09 | 0.36 | 0.77 | 0.74 |
| 119 | 37.07 | H 99% | 0.54 | 0.05 | 0.45 | 0.35 |
| 120 | 38.41 | H 99% | 0.83 | 0.12 | 0.82 | 0.59 |
| 121 | 38.69 | H 99% | 0.92 | 0.22 | 0.07 | 0.40 |
| 122 | 39.07 | H 99% | 1.02 | 0.08 | 0.25 | 0.45 |
| 123 | 39.51 | H 99% | 0.97 | 0.03 | 0.30 | 0.43 |
| 124 | 40.17 | H 98% | 1.00 | 0.19 | 0.24 | 0.48 |
| 125 | 41.43 | H 100% | 0.61 | 0.10 | 1.22 | 0.64 |
| 126 | 41.85 | H 100% | 0.52 | 0.14 | 1.20 | 0.62 |
| 127 | 42.74 | H 100% | 0.69 | 0.13 | 1.68 | 0.83 |
| 128 | 54.04 | H 99% | 0.13 | 0.20 | 0.21 | 0.18 |
| 129 | 54.24 | H 99% | 0.14 | 0.18 | 0.21 | 0.18 |
| 130 | 54.57 | H 99% | 0.15 | 0.20 | 0.16 | 0.17 |
| 131 | 54.86 | H 99% | 0.16 | 0.21 | 0.26 | 0.21 |
| 132 | 62.73 | H 100% | 0.07 | 0.05 | 0.11 | 0.08 |
| 133 | 62.85 | H 100% | 0.12 | 0.10 | 0.17 | 0.13 |
| 134 | 62.97 | H 100% | 0.11 | 0.07 | 0.14 | 0.11 |
| 135 | 63.13 | H 100% | 0.08 | 0.09 | 0.19 | 0.12 |

Over the whole mesh, with the branches numbered by frequency at each wave vector:

| Branch | Range (THz) | Mean γ | Its standard deviation | Heat capacity at 300 K (k) | Mostly |
| --- | --- | --- | --- | --- | --- |
| 1 | 0.18 to 0.78 | −0.08 | 0.68 | 0.999 | Au 64% |
| 2 | 0.25 to 0.89 | 0.45 | 0.48 | 0.999 | Au 66% |
| 3 | 0.37 to 0.97 | 0.49 | 0.46 | 0.998 | Au 67% |
| 4 | 0.89 to 1.07 | 0.66 | 0.35 | 0.998 | Au 68% |
| 5 | 0.98 to 1.14 | 0.92 | 0.46 | 0.998 | Au 66% |
| 6 | 1.09 to 1.20 | 0.74 | 0.32 | 0.997 | Au 62% |
| 7 | 1.16 to 1.27 | 0.93 | 0.32 | 0.997 | Au 66% |
| 8 | 1.23 to 1.35 | 0.95 | 0.21 | 0.996 | Au 76% |
| 9 | 1.32 to 1.39 | 1.19 | 0.27 | 0.996 | Au 76% |
| 10 | 1.37 to 1.49 | 1.33 | 0.25 | 0.996 | Au 62% |
| 11 | 1.44 to 1.55 | 1.32 | 0.27 | 0.995 | Au 64% |
| 12 | 1.50 to 1.60 | 1.27 | 0.28 | 0.995 | Au 65% |
| 13 | 1.55 to 1.71 | 1.39 | 0.15 | 0.994 | Au 55% |
| 14 | 1.60 to 1.78 | 1.43 | 0.17 | 0.994 | Au 53% |
| 15 | 1.65 to 1.89 | 1.59 | 0.21 | 0.993 | Rb 55% |
| 16 | 1.80 to 1.99 | 1.50 | 0.23 | 0.992 | Rb 61% |
| 17 | 1.87 to 2.07 | 1.44 | 0.17 | 0.992 | Rb 59% |
| 18 | 1.93 to 2.14 | 1.51 | 0.22 | 0.991 | Rb 63% |
| 19 | 2.03 to 2.22 | 1.45 | 0.14 | 0.990 | Rb 64% |
| 20 | 2.09 to 2.30 | 1.45 | 0.18 | 0.990 | Rb 66% |
| 21 | 2.16 to 2.43 | 1.50 | 0.21 | 0.989 | Rb 61% |
| 22 | 2.26 to 2.65 | 1.43 | 0.21 | 0.987 | Rb 55% |
| 23 | 2.47 to 2.79 | 1.42 | 0.24 | 0.985 | Rb 51% |
| 24 | 2.59 to 2.85 | 1.39 | 0.15 | 0.984 | Rb 49% |
| 25 | 2.67 to 2.93 | 1.44 | 0.11 | 0.983 | Rb 50% |
| 26 | 2.77 to 3.04 | 1.43 | 0.10 | 0.982 | Rb 52% |
| 27 | 2.83 to 3.19 | 1.35 | 0.15 | 0.981 | Rb 50% |
| 28 | 2.88 to 3.63 | 1.11 | 0.24 | 0.978 | Mg 47% |
| 29 | 3.48 to 3.82 | 1.06 | 0.14 | 0.972 | Mg 60% |
| 30 | 3.56 to 3.98 | 1.13 | 0.16 | 0.970 | Mg 52% |
| 31 | 3.84 to 4.25 | 1.03 | 0.16 | 0.966 | Mg 71% |
| 32 | 4.08 to 4.47 | 0.98 | 0.27 | 0.962 | Mg 86% |
| 33 | 4.30 to 4.76 | 0.80 | 0.16 | 0.957 | Mg 89% |
| 34 | 4.55 to 4.94 | 0.73 | 0.11 | 0.954 | Mg 90% |
| 35 | 4.71 to 5.17 | 0.72 | 0.08 | 0.950 | Mg 88% |
| 36 | 4.90 to 5.48 | 0.77 | 0.17 | 0.946 | Mg 90% |
| 37 | 5.05 to 5.63 | 0.71 | 0.07 | 0.941 | Mg 91% |
| 38 | 5.19 to 5.74 | 0.72 | 0.13 | 0.938 | Mg 92% |
| 39 | 5.31 to 5.88 | 0.65 | 0.10 | 0.935 | Mg 92% |
| 40 | 5.59 to 5.97 | 0.62 | 0.10 | 0.932 | Mg 94% |
| 41 | 5.83 to 6.13 | 0.64 | 0.10 | 0.928 | Mg 95% |
| 42 | 6.01 to 6.25 | 0.70 | 0.10 | 0.924 | Mg 95% |
| 43 | 6.13 to 6.39 | 0.77 | 0.06 | 0.920 | Mg 94% |
| 44 | 6.38 to 6.66 | 0.91 | 0.14 | 0.914 | Mg 92% |
| 45 | 6.53 to 7.00 | 0.78 | 0.10 | 0.909 | Mg 94% |
| 46 | 6.71 to 7.28 | 0.85 | 0.08 | 0.902 | Mg 94% |
| 47 | 7.05 to 7.69 | 0.81 | 0.07 | 0.892 | Mg 96% |
| 48 | 7.60 to 8.66 | 0.80 | 0.08 | 0.869 | Mg 95% |
| 49 | 7.94 to 9.00 | 0.85 | 0.15 | 0.859 | Mg 95% |
| 50 | 8.16 to 9.94 | 0.78 | 0.06 | 0.843 | Mg 95% |
| 51 | 8.46 to 10.29 | 0.83 | 0.06 | 0.833 | Mg 96% |
| 52 | 10.30 to 10.73 | 1.02 | 0.10 | 0.794 | Mg 87% |
| 53 | 10.63 to 11.43 | 0.93 | 0.09 | 0.772 | Mg 57% |
| 54 | 10.91 to 11.77 | 0.91 | 0.08 | 0.764 | Mg 79% |
| 55 | 11.24 to 11.85 | 0.93 | 0.11 | 0.759 | Mg 69% |
| 56 | 12.11 to 12.28 | 1.49 | 0.05 | 0.735 | H 97% |
| 57 | 12.76 to 13.02 | 1.24 | 0.05 | 0.711 | H 96% |
| 58 | 13.75 to 14.04 | 1.16 | 0.08 | 0.673 | H 97% |
| 59 | 14.20 to 14.43 | 0.45 | 0.10 | 0.657 | H 92% |
| 60 | 14.43 to 14.56 | −0.01 | 0.09 | 0.651 | H 95% |
| 61 | 14.71 to 15.16 | 0.16 | 0.06 | 0.633 | H 94% |
| 62 | 15.19 to 15.44 | 0.29 | 0.06 | 0.620 | H 96% |
| 63 | 15.35 to 15.90 | 0.18 | 0.08 | 0.612 | H 95% |
| 64 | 15.94 to 16.11 | 0.75 | 0.05 | 0.594 | H 97% |
| 65 | 16.62 to 16.77 | 0.48 | 0.03 | 0.570 | H 97% |
| 66 | 16.88 to 16.96 | 0.89 | 0.04 | 0.561 | H 97% |
| 67 | 17.25 to 17.38 | 0.73 | 0.04 | 0.548 | H 97% |
| 68 | 17.66 to 17.87 | 0.26 | 0.03 | 0.531 | H 99% |
| 69 | 17.94 to 18.20 | 0.04 | 0.03 | 0.520 | H 99% |
| 70 | 19.15 to 19.53 | 0.28 | 0.03 | 0.475 | H 98% |
| 71 | 19.56 to 19.87 | 0.16 | 0.06 | 0.464 | H 98% |
| 72 | 19.77 to 20.60 | 0.39 | 0.07 | 0.450 | H 97% |
| 73 | 20.34 to 21.09 | 0.47 | 0.04 | 0.433 | H 98% |
| 74 | 21.64 to 22.29 | 0.66 | 0.14 | 0.394 | H 98% |
| 75 | 22.42 to 23.11 | 0.79 | 0.13 | 0.366 | H 98% |
| 76 | 22.94 to 23.92 | 0.86 | 0.14 | 0.345 | H 98% |
| 77 | 23.27 to 24.49 | 0.86 | 0.16 | 0.330 | H 98% |
| 78 | 23.95 to 24.85 | 0.72 | 0.08 | 0.317 | H 98% |
| 79 | 24.51 to 25.13 | 0.67 | 0.04 | 0.308 | H 99% |
| 80 | 24.81 to 25.34 | 0.65 | 0.04 | 0.301 | H 99% |
| 81 | 25.27 to 25.64 | 0.62 | 0.04 | 0.292 | H 99% |
| 82 | 25.64 to 25.83 | 0.67 | 0.04 | 0.285 | H 99% |
| 83 | 25.81 to 26.02 | 0.66 | 0.04 | 0.282 | H 99% |
| 84 | 25.93 to 26.30 | 0.73 | 0.09 | 0.277 | H 99% |
| 85 | 26.17 to 26.61 | 0.73 | 0.04 | 0.270 | H 99% |
| 86 | 26.39 to 26.94 | 0.81 | 0.04 | 0.263 | H 99% |
| 87 | 26.83 to 27.29 | 0.83 | 0.08 | 0.253 | H 98% |
| 88 | 27.08 to 27.53 | 0.82 | 0.06 | 0.247 | H 98% |
| 89 | 27.40 to 27.81 | 0.74 | 0.08 | 0.241 | H 98% |
| 90 | 27.55 to 28.03 | 0.73 | 0.04 | 0.237 | H 98% |
| 91 | 27.95 to 28.28 | 0.72 | 0.10 | 0.230 | H 98% |
| 92 | 28.18 to 28.45 | 0.68 | 0.06 | 0.226 | H 99% |
| 93 | 28.26 to 28.58 | 0.68 | 0.06 | 0.223 | H 98% |
| 94 | 28.47 to 29.02 | 0.73 | 0.09 | 0.219 | H 98% |
| 95 | 28.92 to 29.26 | 0.66 | 0.07 | 0.210 | H 98% |
| 96 | 29.15 to 29.62 | 0.71 | 0.09 | 0.204 | H 98% |
| 97 | 29.46 to 29.88 | 0.75 | 0.06 | 0.200 | H 98% |
| 98 | 29.83 to 30.37 | 0.70 | 0.03 | 0.192 | H 98% |
| 99 | 30.47 to 31.12 | 0.73 | 0.04 | 0.176 | H 98% |
| 100 | 31.01 to 31.92 | 0.75 | 0.07 | 0.170 | H 98% |
| 101 | 31.28 to 32.10 | 0.66 | 0.05 | 0.164 | H 98% |
| 102 | 31.64 to 32.41 | 0.65 | 0.05 | 0.159 | H 99% |
| 103 | 32.04 to 32.56 | 0.60 | 0.03 | 0.155 | H 99% |
| 104 | 32.28 to 32.78 | 0.60 | 0.06 | 0.150 | H 99% |
| 105 | 32.65 to 33.05 | 0.51 | 0.10 | 0.145 | H 99% |
| 106 | 32.83 to 33.22 | 0.48 | 0.07 | 0.142 | H 99% |
| 107 | 33.11 to 33.51 | 0.47 | 0.08 | 0.139 | H 99% |
| 108 | 33.31 to 33.92 | 0.58 | 0.07 | 0.135 | H 99% |
| 109 | 33.58 to 34.10 | 0.57 | 0.04 | 0.132 | H 99% |
| 110 | 33.86 to 34.61 | 0.58 | 0.04 | 0.127 | H 99% |
| 111 | 34.05 to 34.85 | 0.61 | 0.03 | 0.123 | H 99% |
| 112 | 34.24 to 35.10 | 0.60 | 0.05 | 0.120 | H 99% |
| 113 | 34.84 to 35.24 | 0.59 | 0.05 | 0.117 | H 99% |
| 114 | 35.11 to 35.51 | 0.51 | 0.03 | 0.114 | H 99% |
| 115 | 35.35 to 35.71 | 0.52 | 0.04 | 0.110 | H 99% |
| 116 | 35.71 to 36.04 | 0.57 | 0.06 | 0.107 | H 99% |
| 117 | 36.02 to 36.38 | 0.57 | 0.05 | 0.103 | H 99% |
| 118 | 36.23 to 36.57 | 0.66 | 0.05 | 0.100 | H 99% |
| 119 | 36.71 to 37.42 | 0.40 | 0.03 | 0.093 | H 98% |
| 120 | 37.79 to 38.46 | 0.50 | 0.09 | 0.084 | H 98% |
| 121 | 38.19 to 38.78 | 0.50 | 0.08 | 0.081 | H 99% |
| 122 | 38.88 to 39.32 | 0.53 | 0.05 | 0.075 | H 99% |
| 123 | 39.41 to 39.68 | 0.47 | 0.02 | 0.072 | H 99% |
| 124 | 39.98 to 40.39 | 0.46 | 0.02 | 0.067 | H 99% |
| 125 | 41.43 to 41.52 | 0.64 | 0.01 | 0.058 | H 99% |
| 126 | 41.85 to 41.94 | 0.60 | 0.01 | 0.055 | H 100% |
| 127 | 42.66 to 42.77 | 0.85 | 0.01 | 0.050 | H 100% |
| 128 | 54.03 to 54.10 | 0.17 | 0.00 | 0.013 | H 99% |
| 129 | 54.20 to 54.31 | 0.18 | 0.00 | 0.013 | H 99% |
| 130 | 54.51 to 54.75 | 0.18 | 0.01 | 0.012 | H 99% |
| 131 | 54.84 to 55.37 | 0.20 | 0.01 | 0.012 | H 99% |
| 132 | 62.72 to 62.74 | 0.08 | 0.00 | 0.004 | H 100% |
| 133 | 62.85 to 62.87 | 0.13 | 0.00 | 0.004 | H 100% |
| 134 | 62.94 to 62.99 | 0.11 | 0.00 | 0.004 | H 100% |
| 135 | 63.11 to 63.14 | 0.12 | 0.00 | 0.004 | H 100% |

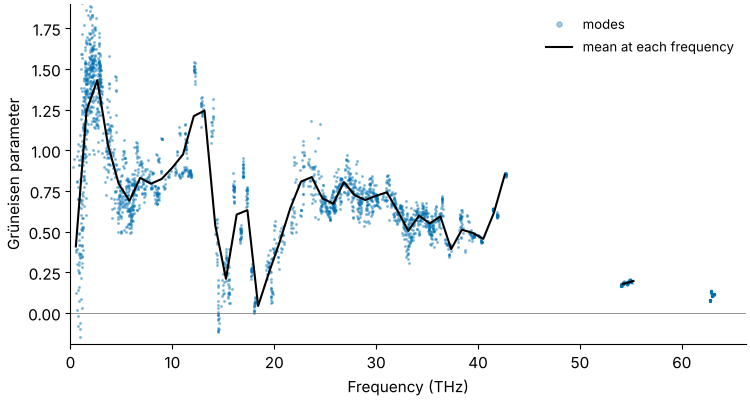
The volume Grüneisen parameters of 2,500 modes of S4 picked at random from the mesh, of which 18 lie outside the plot. A positive one softens as the crystal swells. Modes with a negative one hold 1.8% of the heat capacity at 300 K.

#### Expansion to first order

Warming at a fixed cell builds up a thermal pressure, positive in compression, whose slope with temperature is Σ c·γᵢ/V over the modes, where c is a mode's heat capacity. Letting the cell yield turns that into α = S·Σ c·γ/V. At 300 K, Cv = 1.6137 k per atom and V = 14.750 Å³ per atom, so Cv/V = 1.5105 MPa/K.

| Direction | γ, weighted by heat capacity | Thermal pressure's slope (MPa/K) | α (10⁻⁶/K) |
| --- | --- | --- | --- |
| xx | 1.067 | 1.612 | 13.27 |
| yy | 0.847 | 1.279 | 38.39 |
| zz | 0.790 | 1.194 | 13.30 |
| yz | 0.101 | 0.152 | 1.65 |
| xz | −0.035 | −0.053 | −4.86 |
| xy | 0.023 | 0.034 | −1.12 |

The first three add up to a volume coefficient of 65.0×10⁻⁶/K, and the shears are engineering strains. The tensor's principal values are 10.8, 15.7, 38.4×10⁻⁶/K. Zero-point motion alone swells the static cell by 2.97% in volume. The heat capacity at constant pressure adds T·V·α·C·α, which is 0.0278 k per atom at 300 K.

| T (K) | γ = αBV/Cv | α along a (10⁻⁶/K) | along b | along c | α volume | Volume over the static one (%) | Cp (J/(K mol of atoms)) |
| --- | --- | --- | --- | --- | --- | --- | --- |
| 30 | 1.026 | 2.93 | 12.30 | 4.32 | 16.80 | 2.989 | 2.837 |
| 40 | 1.065 | 3.90 | 16.93 | 5.59 | 23.32 | 3.009 | 3.798 |
| 50 | 1.073 | 4.58 | 20.41 | 6.59 | 28.44 | 3.035 | 4.600 |
| 75 | 1.051 | 5.74 | 25.82 | 8.58 | 37.27 | 3.118 | 6.161 |
| 100 | 1.021 | 6.71 | 28.82 | 10.04 | 42.96 | 3.219 | 7.322 |
| 125 | 0.993 | 7.64 | 30.84 | 11.12 | 47.11 | 3.331 | 8.271 |
| 150 | 0.966 | 8.49 | 32.42 | 11.96 | 50.45 | 3.453 | 9.112 |
| 200 | 0.918 | 10.11 | 34.84 | 13.34 | 55.96 | 3.720 | 10.675 |
| 250 | 0.875 | 11.70 | 36.57 | 14.62 | 60.71 | 4.012 | 12.189 |
| 300 | 0.838 | 13.27 | 37.79 | 15.89 | 64.96 | 4.326 | 13.649 |
| 350 | 0.809 | 14.74 | 38.65 | 17.10 | 68.70 | 4.661 | 15.013 |
| 400 | 0.785 | 16.06 | 39.27 | 18.21 | 71.94 | 5.012 | 16.255 |
| 450 | 0.765 | 17.23 | 39.71 | 19.21 | 74.71 | 5.379 | 17.366 |
| 500 | 0.750 | 18.23 | 40.03 | 20.09 | 77.06 | 5.759 | 18.350 |
| 600 | 0.726 | 19.82 | 40.46 | 21.51 | 80.75 | 6.549 | 19.986 |
| 700 | 0.710 | 20.97 | 40.73 | 22.56 | 83.41 | 7.370 | 21.265 |

Under 30 K the mesh is too coarse for the few modes that count. By 800 K the strain from warming has passed 1.7% in the mean or 3% in one direction, and a theory of first order gives no value.

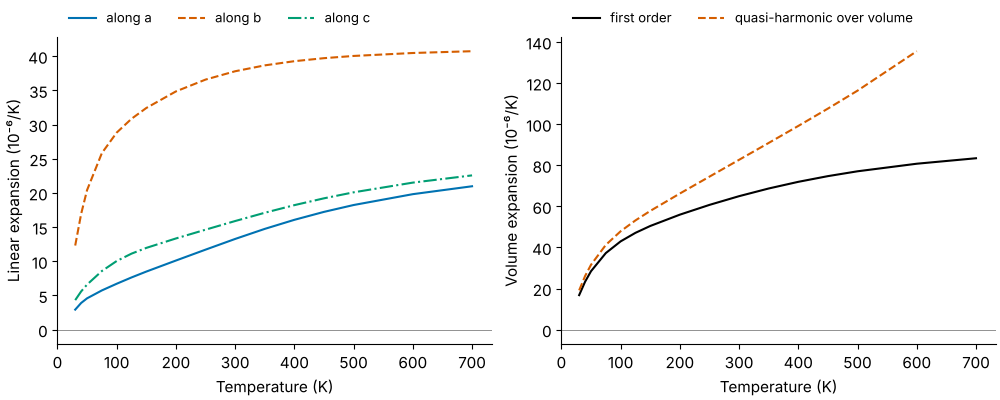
The coefficients of thermal expansion of S4, along the conventional cell's axes to first order (left) and of its volume (right). The first-order curves end before the strain from warming passes 1.7% in the mean or 3% in one direction. The quasi-harmonic curve ends where its least free energy leaves the volumes in the fit, or at 1,000 K.

#### The quasi-harmonic approximation over volume

At each of these volumes the cell's shape and the atoms were relaxed in the static potential, and the phonons were calculated again. Energies are in meV per atom, the static one being measured from the static minimum.

| Change (%) | Volume (Å³/atom) | Static energy | Static pressure (GPa) | Lowest mode (THz) | Mean (THz) | Phonons' free energy at 0 K | 300 K | 600 K | 900 K | In the fit |
| --- | --- | --- | --- | --- | --- | --- | --- | --- | --- | --- |
| −3.5 | 14.234 | 1.17 | 0.743 | 0.18 | 20.294 | 125.89 | 94.85 | 19.68 | −85.58 | yes |
| −2.0 | 14.455 | 0.37 | 0.410 | 0.17 | 20.160 | 125.06 | 93.66 | 17.88 | −88.06 | yes |
| −1.0 | 14.602 | 0.09 | 0.201 | 0.18 | 20.076 | 124.54 | 93.01 | 16.97 | −89.29 | yes |
| 0.0 | 14.750 | 0.00 | 0.000 | 0.19 | 19.988 | 123.99 | 92.20 | 15.75 | −90.99 | yes |
| 1.0 | 14.897 | 0.09 | −0.190 | 0.17 | 19.903 | 123.47 | 91.46 | 14.64 | −92.52 | yes |
| 2.0 | 15.045 | 0.35 | −0.370 | 0.18 | 19.820 | 122.95 | 90.72 | 13.53 | −94.06 | yes |
| 3.5 | 15.266 | 1.03 | −0.624 | 0.18 | 19.693 | 122.17 | 89.57 | 11.77 | −96.50 | yes |
| 5.0 | 15.487 | 2.06 | −0.855 | 0.16 | 19.575 | 121.44 | 88.52 | 10.18 | −98.70 | yes |
| 7.0 | 15.782 | 3.90 | −1.139 | 0.17 | 19.417 | 120.45 | 87.08 | 7.99 | −101.75 | yes |
| 9.5 | 16.151 | 6.88 | −1.442 | 0.15 | 19.227 | 119.28 | 85.05 | 4.71 | −106.38 | yes |

The static energy is fitted by a third-order Birch–Murnaghan curve, which gives the calculated pressures within 0.01 GPa, and the phonons' free energy by a parabola, which misses it at 300 K by at most 0.092 meV per atom. Their sum F is least at the equilibrium volume. There B = V·∂²F/∂V², α = (∂s/∂V)/B with s the entropy, and Cp = Cv + T·V·B·α².

| T (K) | Volume (Å³/atom) | B (GPa) | α volume (10⁻⁶/K) | The same to first order | Cp (J/(K mol of atoms)) |
| --- | --- | --- | --- | --- | --- |
| 0 | 15.2028 | 17.8 | 0.0 | 0.0 | 0.000 |
| 50 | 15.2143 | 17.7 | 31.6 | 28.4 | 4.714 |
| 75 | 15.2282 | 17.5 | 41.2 | 37.3 | 6.269 |
| 100 | 15.2450 | 17.3 | 47.9 | 43.0 | 7.428 |
| 125 | 15.2646 | 17.1 | 53.2 | 47.1 | 8.381 |
| 150 | 15.2857 | 17.0 | 57.8 | 50.5 | 9.233 |
| 200 | 15.3332 | 16.5 | 66.2 | 56.0 | 10.831 |
| 250 | 15.3873 | 16.1 | 74.5 | 60.7 | 12.393 |
| 300 | 15.4477 | 15.7 | 82.7 | 65.0 | 13.909 |
| 350 | 15.5149 | 15.2 | 90.9 | 68.7 | 15.334 |
| 400 | 15.5887 | 14.7 | 99.1 | 71.9 | 16.645 |
| 450 | 15.6697 | 14.1 | 107.6 | 74.7 | 17.835 |
| 500 | 15.7574 | 13.6 | 116.3 | 77.1 | 18.916 |
| 600 | 15.9568 | 12.4 | 135.5 | 80.7 | 20.818 |

By 700 K the least free energy has left the volumes in the fit, and no value is given.

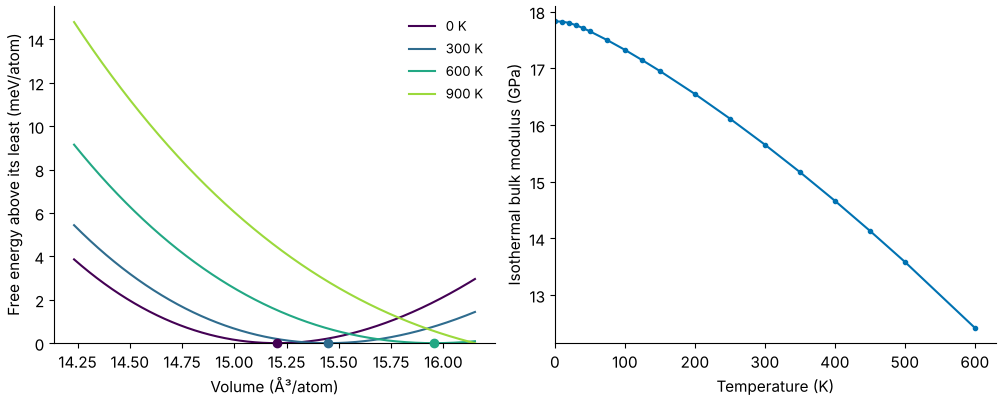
The fitted quasi-harmonic free energy of S4 against volume, each curve measured from its own lowest value, with a dot on each minimum that lies inside the range (left). The bulk modulus is the curvature at the minimum (right).

#### Error bars

The first-order calculation was repeated with a supercell of 1350 atoms, a mesh of 6×4×6 and strains of ±1.0%. Its lowest mode is 0.24 THz. At 300 K the two runs give the following.

| Run | α along a (10⁻⁶/K) | along b | along c | α volume | γ = αBV/Cv | Static B (GPa) | Cp (J/(K mol of atoms)) | Entropy (J/(K mol of atoms)) |
| --- | --- | --- | --- | --- | --- | --- | --- | --- |
| Main | 13.27 | 37.79 | 15.89 | 64.96 | 0.84 | 19.50 | 13.65 | 18.61 |
| Repeated | 13.48 | 37.14 | 18.05 | 63.72 | 0.82 | 19.55 | 13.64 | 18.61 |

The fit over volume was repeated without an outer volume.

| Fit | B (GPa) | α volume (10⁻⁶/K) |
| --- | --- | --- |
| All volumes | 15.65 | 82.65 |
| Without the smallest | 15.42 | 83.97 |
| Without the largest | 16.48 | 73.11 |

| Value | Source | Arithmetic | Change |
| --- | --- | --- | --- |
| Volume expansion, first order (10⁻⁶/K) | supercell, mesh and strain | 63.72 − 64.96 | −1.24 |
| Volume expansion, first order (10⁻⁶/K) | the two theories | 82.65 − 64.96 | 17.69 |
| Volume expansion, quasi-harmonic over volume (10⁻⁶/K) | the two theories | 64.96 − 82.65 | −17.69 |
| Volume expansion, quasi-harmonic over volume (10⁻⁶/K) | the fit's range | 73.11 − 82.65 | −9.54 |
| Grüneisen parameter, αBV/Cv | supercell, mesh and strain | 0.82 − 0.84 | −0.02 |
| Grüneisen parameter, αBV/Cv | the two theories | 17.69 × 0.0129, which is BV/Cv in 10⁶ K | 0.23 |
| Cp (J/(K mol of atoms)) | supercell, mesh and strain | 13.64 − 13.65 | −0.01 |
| Cp (J/(K mol of atoms)) | the expansion's bar | 2 × 17.73/64.96 × 0.23, which is Cp − Cv | 0.13 |
| Vibrational entropy (J/(K mol of atoms)) | supercell, mesh and strain | 18.61 − 18.61 | 0.00 |
| Static bulk modulus (GPa) | supercell, mesh and strain | 19.55 − 19.50 | 0.05 |
| Bulk modulus, quasi-harmonic over volume (GPa) | the fit's range | 16.48 − 15.65 | 0.83 |

A value's bar is the root of the sum of the squares of its changes, and at least one in the last place that is printed.

### The polymorph's values

| At 300 K | Value | Error bar | The bar covers |
| --- | --- | --- | --- |
| Volume expansion, first order (10⁻⁶/K) | 65.0 | ±17.7 | supercell, mesh and strain; the two theories |
| Volume expansion, quasi-harmonic over volume (10⁻⁶/K) | 82.7 | ±20.1 | the two theories; the fit's range |
| Grüneisen parameter, αBV/Cv | 0.84 | ±0.23 | supercell, mesh and strain; the two theories |
| Cp (J/(K mol of atoms)) | 13.65 | ±0.13 | supercell, mesh and strain; the expansion's bar |
| Vibrational entropy (J/(K mol of atoms)) | 18.61 | ±0.01 | supercell, mesh and strain |
| Static bulk modulus (GPa) | 19.5 | ±0.1 | supercell, mesh and strain |
| Bulk modulus, quasi-harmonic over volume (GPa) | 15.7 | ±0.8 | the fit's range |
| Cp (J/(g K)) | 0.434 | ±0.004 | supercell, mesh and strain; the expansion's bar |
| Debye temperature of the hot limit, from the mean square frequency (K) | 1592 | not calculated | nothing |

The linear expansion of S4 at 300 K, to first order and in 10⁻⁶/K, is:

| Run | Along a | Along b | Along c | Least principal value | Middle | Greatest |
| --- | --- | --- | --- | --- | --- | --- |
| Main | 13.3 | 37.8 | 15.9 | 10.8 | 15.7 | 38.4 |
| Repeated with other settings | 13.5 | 37.1 | 18.1 | 7.6 | 18.5 | 37.6 |

As a test, six supercells were drawn from the harmonic phonons' own distribution of displacements, with zero-point motion. This is the rms force that the harmonic constants miss in them, as a share of the whole, at the first of 100, 300 and 600 K where it passes 40%. The test's supercell is smaller than the phonons', and has harmonic constants of its own. A large share need not shift an element's mean frequency much.

| T (K) | All atoms of S4 | H | Mg | K | Rb | Au |
| --- | --- | --- | --- | --- | --- | --- |
| 100 | 37% | 35% | 45% | 34% | 38% | 37% |
| 300 | 41% | 39% | 44% | 56% | 41% | 41% |

No bar covers anharmonicity beyond the quasi-harmonic level or the functional's error. In S4 41% of the rms force at 300 K isn't harmonic, so its values at that temperature and above are rough. For Mg in S4 45% of the rms force isn't harmonic at 100 K, so that element's motion is rough from there. No separate long-range electric term is added to the phonons, so the splitting of longitudinal from transverse optical modes is missing at Γ and rough near it. Values above room temperature assume that the phase survives.

## Inelastic neutron scattering of polymorph S4

The phonons here are calculated in the learned interatomic potential that was used for the structure search.

A neutron that creates a phonon loses that phonon's energy, so the scattering at each momentum transfer Q maps the spectrum. For one mode of angular frequency ω and eigenvector e, the strength is |Σ b·exp(−Q·U·Q/2)·(Q·e)/√m|²·(n + 1)·ħ/(2ω). Σ runs over the primitive cell's N atoms, b is the natural element's coherent scattering length in pymatgen's table, U the atom's mean square displacement, m its mass and n the mode's occupation. The dynamical matrix is taken at Q with the atoms' positions in its phases, so e already holds the phase factor through which the atoms interfere. S(Q, E) is the sum of the strengths in an energy bin, averaged over the directions of Q, and divided by N and by the bin's width. Modes under 0.1 THz are left out.

### Polymorph S4

The phonons are the learned potential's, from a supercell of 2745 atoms. In each of 40 shells of Q, 0.25 1/Å thick, 100 vectors were drawn at random. The table gives S(Q, E) in thousandths of fm² per meV and atom, averaged over ranges of Q in 1/Å. Empty rows are skipped. Below the optical modes the scattering comes from few of the vectors, and is the least sure. Warming fills the low modes, but its thermal factor also weakens every one-phonon line, so the warm spectrum can lie under the cold one at high energies.

| Energy (meV) | 20 K, Q 0 to 2 | 20 K, Q 2 to 4 | 20 K, Q 4 to 6 | 20 K, Q 6 to 8 | 20 K, Q 8 to 10 | 300 K, Q 2 to 10 |
| --- | --- | --- | --- | --- | --- | --- |
| 0.0 to 2.6 | 1.5 | 14.8 | 34.3 | 54.0 | 75.4 | 167.0 |
| 2.6 to 5.2 | 5.8 | 58.0 | 116.1 | 199.6 | 281.1 | 344.1 |
| 5.2 to 7.8 | 4.9 | 43.1 | 91.8 | 161.5 | 221.0 | 199.3 |
| 7.8 to 10.3 | 3.9 | 27.6 | 68.9 | 110.0 | 164.9 | 112.8 |
| 10.3 to 12.9 | 2.1 | 17.8 | 42.1 | 69.3 | 106.2 | 61.9 |
| 12.9 to 15.5 | 0.7 | 9.5 | 24.0 | 29.9 | 48.4 | 33.1 |
| 15.5 to 18.1 | 1.1 | 12.5 | 29.2 | 42.1 | 66.6 | 39.5 |
| 18.1 to 20.7 | 1.5 | 15.3 | 34.7 | 49.2 | 73.1 | 41.9 |
| 20.7 to 23.3 | 1.4 | 13.4 | 33.3 | 47.0 | 68.4 | 38.1 |
| 23.3 to 25.9 | 1.8 | 13.0 | 33.9 | 51.4 | 73.7 | 37.5 |
| 25.9 to 28.5 | 1.0 | 7.8 | 22.9 | 30.4 | 47.5 | 22.4 |
| 28.5 to 31.0 | 0.6 | 4.6 | 11.3 | 15.4 | 27.7 | 11.7 |
| 31.0 to 33.6 | 0.5 | 2.2 | 6.0 | 8.7 | 12.3 | 5.8 |
| 33.6 to 36.2 | 0.8 | 4.7 | 11.1 | 14.3 | 24.4 | 10.1 |
| 36.2 to 38.8 | 0.3 | 1.6 | 3.4 | 6.4 | 7.7 | 3.6 |
| 38.8 to 41.4 | 0.3 | 0.8 | 1.9 | 3.8 | 6.8 | 2.4 |
| 41.4 to 44.0 | 0.5 | 2.7 | 5.9 | 8.6 | 11.0 | 4.9 |
| 44.0 to 46.6 | 0.4 | 3.7 | 6.8 | 9.8 | 10.3 | 4.8 |
| 46.6 to 49.1 | 1.5 | 11.5 | 24.5 | 26.7 | 24.3 | 11.8 |
| 49.1 to 51.7 | 1.1 | 11.3 | 20.3 | 21.4 | 15.0 | 8.4 |
| 51.7 to 54.3 | 1.8 | 10.0 | 19.3 | 20.0 | 13.6 | 7.2 |
| 54.3 to 56.9 | 0.1 | 0.7 | 1.1 | 1.3 | 0.9 | 0.5 |
| 56.9 to 59.5 | 2.3 | 17.6 | 31.9 | 35.2 | 25.7 | 14.5 |
| 59.5 to 62.1 | 1.6 | 15.2 | 25.7 | 29.6 | 23.3 | 14.2 |
| 62.1 to 64.7 | 2.1 | 19.2 | 36.1 | 40.0 | 29.0 | 18.5 |
| 64.7 to 67.3 | 1.3 | 10.2 | 19.0 | 20.5 | 17.0 | 8.0 |
| 67.3 to 69.8 | 1.2 | 8.4 | 15.8 | 16.7 | 12.6 | 5.6 |
| 69.8 to 72.4 | 2.6 | 15.5 | 28.4 | 32.6 | 25.6 | 11.2 |
| 72.4 to 75.0 | 2.0 | 14.4 | 27.4 | 30.1 | 25.4 | 15.2 |
| 75.0 to 77.6 | 0.1 | 1.7 | 3.0 | 2.5 | 2.2 | 1.6 |
| 77.6 to 80.2 | 0.6 | 3.4 | 6.9 | 7.4 | 5.7 | 3.7 |
| 80.2 to 82.8 | 2.6 | 14.9 | 25.9 | 29.1 | 24.9 | 14.7 |
| 82.8 to 85.4 | 1.3 | 8.6 | 15.3 | 17.1 | 14.5 | 8.9 |
| 85.4 to 87.9 | 0.3 | 3.2 | 5.5 | 6.4 | 6.3 | 3.4 |
| 87.9 to 90.5 | 0.3 | 3.9 | 7.7 | 8.1 | 7.9 | 4.5 |
| 90.5 to 93.1 | 0.2 | 3.7 | 7.0 | 7.6 | 7.0 | 4.3 |
| 93.1 to 95.7 | 0.5 | 6.6 | 12.6 | 15.3 | 12.0 | 7.7 |
| 95.7 to 98.3 | 0.4 | 5.7 | 11.0 | 14.5 | 11.7 | 7.2 |
| 98.3 to 100.9 | 0.6 | 8.1 | 16.7 | 17.8 | 14.7 | 9.4 |
| 100.9 to 103.5 | 1.1 | 10.8 | 20.3 | 22.1 | 18.2 | 10.2 |
| 103.5 to 106.1 | 1.6 | 11.9 | 21.6 | 21.8 | 18.5 | 9.5 |
| 106.1 to 108.6 | 3.2 | 17.7 | 34.3 | 35.6 | 28.8 | 15.1 |
| 108.6 to 111.2 | 0.9 | 10.3 | 20.6 | 23.5 | 19.9 | 11.9 |
| 111.2 to 113.8 | 1.2 | 12.7 | 24.8 | 29.0 | 24.7 | 14.7 |
| 113.8 to 116.4 | 1.6 | 14.1 | 26.7 | 31.9 | 26.7 | 15.3 |
| 116.4 to 119.0 | 2.5 | 17.4 | 31.7 | 36.7 | 30.7 | 16.5 |
| 119.0 to 121.6 | 1.1 | 9.2 | 16.9 | 19.9 | 17.1 | 9.9 |
| 121.6 to 124.2 | 1.4 | 9.9 | 19.2 | 22.3 | 19.9 | 10.6 |
| 124.2 to 126.7 | 0.4 | 3.2 | 6.1 | 6.7 | 6.3 | 3.3 |
| 126.7 to 129.3 | 0.9 | 7.2 | 14.0 | 17.5 | 15.1 | 9.0 |
| 129.3 to 131.9 | 1.1 | 7.6 | 15.1 | 17.8 | 16.9 | 9.6 |
| 131.9 to 134.5 | 1.8 | 9.9 | 18.9 | 25.3 | 23.0 | 12.8 |
| 134.5 to 137.1 | 2.1 | 10.8 | 20.7 | 25.7 | 22.8 | 12.6 |
| 137.1 to 139.7 | 2.3 | 10.4 | 20.7 | 25.9 | 23.1 | 12.7 |
| 139.7 to 142.3 | 2.1 | 8.6 | 17.8 | 23.5 | 20.6 | 11.5 |
| 142.3 to 144.8 | 2.2 | 9.6 | 20.7 | 25.7 | 22.1 | 12.7 |
| 144.8 to 147.4 | 2.7 | 10.3 | 21.6 | 28.3 | 24.0 | 13.2 |
| 147.4 to 150.0 | 2.0 | 7.5 | 15.2 | 19.6 | 17.1 | 9.4 |
| 150.0 to 152.6 | 1.5 | 5.3 | 11.4 | 14.2 | 12.4 | 6.9 |
| 152.6 to 155.2 | 0.8 | 3.4 | 6.4 | 8.4 | 7.4 | 4.0 |
| 155.2 to 157.8 | 0.5 | 1.9 | 4.1 | 4.1 | 4.1 | 2.2 |
| 157.8 to 160.4 | 1.8 | 6.0 | 10.6 | 15.4 | 13.9 | 7.4 |
| 160.4 to 163.0 | 1.0 | 4.2 | 7.4 | 9.7 | 9.4 | 4.9 |
| 163.0 to 165.5 | 0.9 | 4.1 | 8.3 | 9.7 | 8.8 | 5.0 |
| 165.5 to 168.1 | 1.2 | 3.7 | 7.5 | 9.2 | 8.0 | 4.7 |
| 170.7 to 173.3 | 1.7 | 5.0 | 11.4 | 16.8 | 13.5 | 7.6 |
| 173.3 to 175.9 | 0.5 | 1.3 | 3.1 | 3.6 | 3.8 | 1.9 |
| 175.9 to 178.5 | 1.1 | 3.3 | 7.0 | 9.8 | 8.7 | 4.8 |
| 222.4 to 225.0 | 0.7 | 5.8 | 11.9 | 15.1 | 15.6 | 4.6 |
| 225.0 to 227.6 | 0.7 | 4.7 | 10.5 | 12.8 | 11.8 | 3.8 |
| 227.6 to 230.2 | 0.1 | 0.7 | 0.8 | 2.0 | 2.0 | 0.5 |
| 258.7 to 261.2 | 2.1 | 9.9 | 19.3 | 28.7 | 25.2 | 7.6 |

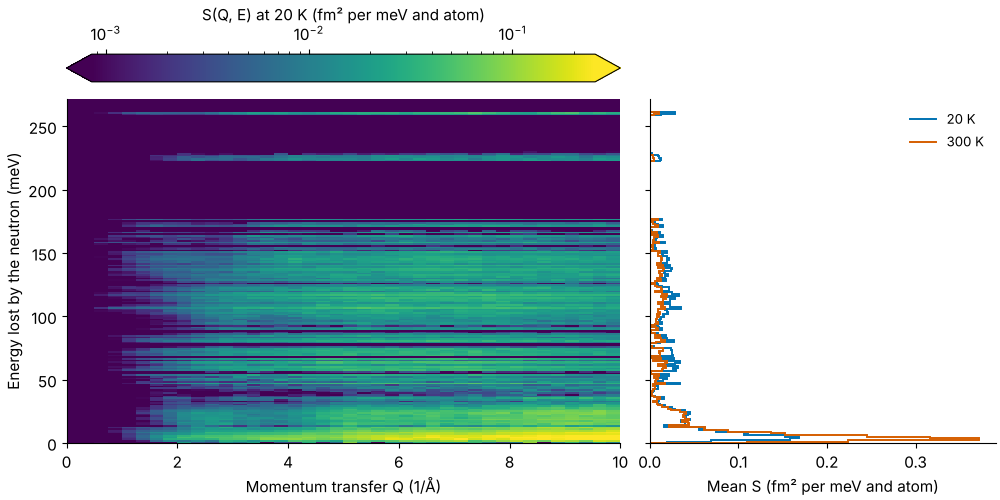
The coherent one-phonon scattering by a powder of S4 at 20 K (left, on a logarithmic scale), and its mean over Q from 2 to 10 1/Å at two temperatures (right). The speckle comes from sampling 100 vectors in each shell of Q.

These are the peaks of the mean spectrum at 20 K. A peak is a bin, 1.29 meV wide, that stands over three combined standard errors above the dip between it and any higher one. The search starts after the first bin that lies wholly above 0.1 THz, and at most the ten highest are listed.

| Energy (meV) | THz | S (fm² per meV and atom) | Standard error of S over ten batches of directions |
| --- | --- | --- | --- |
| 4.5 | 1.09 | 0.1688 | ±0.0029 |
| 12.3 | 2.97 | 0.0622 | ±0.0009 |
| 16.2 | 3.91 | 0.0404 | ±0.0007 |
| 18.8 | 4.53 | 0.0454 | ±0.0011 |
| 23.9 | 5.79 | 0.0458 | ±0.0010 |
| 47.2 | 11.41 | 0.0343 | ±0.0011 |
| 60.1 | 14.54 | 0.0320 | ±0.0005 |
| 64.0 | 15.48 | 0.0340 | ±0.0008 |
| 106.7 | 25.80 | 0.0354 | ±0.0008 |
| 117.0 | 28.30 | 0.0335 | ±0.0006 |

### Limits

As a test, six supercells were drawn from the harmonic phonons' own distribution of displacements, with zero-point motion. This is the rms force that the harmonic constants miss in them, as a share of the whole, at the first of 100, 300 and 600 K where it passes 40%. The test's supercell is smaller than the phonons', and has harmonic constants of its own. A large share need not shift an element's mean frequency much.

| T (K) | All atoms of S4 | H | Mg | K | Rb | Au |
| --- | --- | --- | --- | --- | --- | --- |
| 100 | 37% | 35% | 45% | 34% | 38% | 37% |
| 300 | 41% | 39% | 44% | 56% | 41% | 41% |

The bars cover the sampling alone. Incoherent scattering, absorption, scattering by several phonons and the modes' widths are left out, as is which Q and E an instrument can reach. In S4 41% of the rms force at 300 K isn't harmonic, so its values at that temperature and above are rough. For Mg in S4 45% of the rms force isn't harmonic at 100 K, so that element's motion is rough from there. No separate long-range electric term is added to the phonons, so the splitting of longitudinal from transverse optical modes is missing at Γ and rough near it. Ordinary hydrogen scatters mostly incoherently, so a measured spectrum would follow its own motion instead.

## Powder patterns and thermal motion of polymorph S4

DFT here is VASP in r²SCAN+rVV10.

The phonons here are calculated in the learned interatomic potential that was used for the structure search.

A powder pattern is how a laboratory would recognise the phase. The lines' places follow from the cell by Bragg's law, λ = 2d sin θ, and their strengths from the structure factor F = Σ f·exp(−2π² g·U·g)·exp(2πi g·r), summed over the atoms. Here g is the reciprocal vector of length 1/d, r an atom's place, U its tensor of mean square displacements, and f its scattering strength. For X-rays f starts at the atomic number and falls with sin θ/λ, and for neutrons it's a fixed length, which doesn't grow with the atomic number. Both come from standard tables for neutral, natural atoms. The wavelength is set to λ = 1.5406 Å (copper Kα₁) throughout.

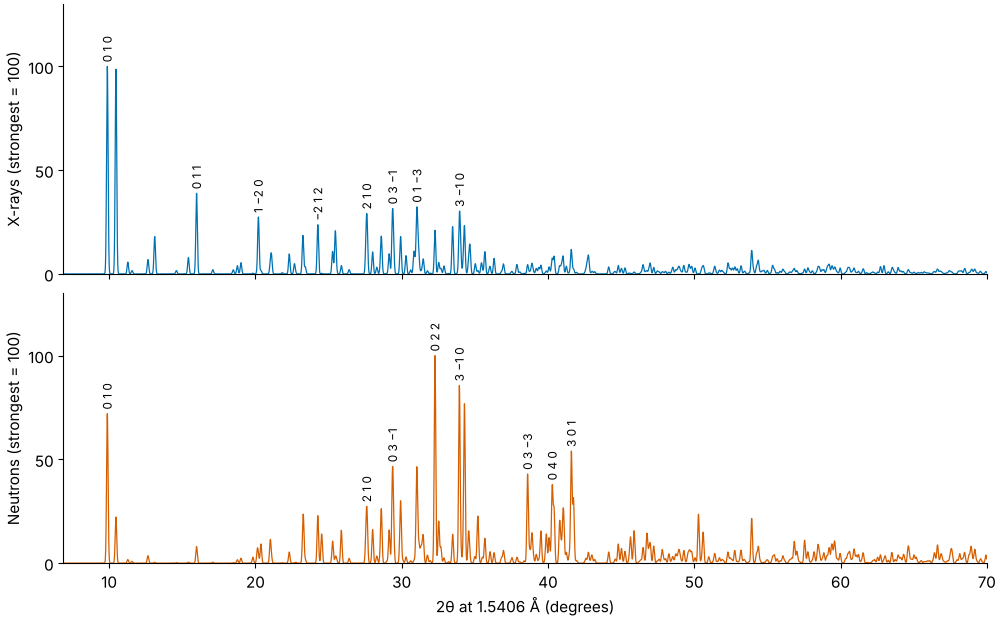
The calculated powder pattern of S4, for X-rays (top) and neutrons (bottom). Lines are given a full width of 0.12°, and some strong peaks are labelled, in the conventional cell of S4, by the reflection that adds the most at their top.

### Polymorph S4

DFT's static cell, in P1, has a = 8.728, b = 9.212 and c = 9.560 Å, with α = 96.9°, β = 116.6° and γ = 100.4°. The thermal strain comes from the learned potential's phonons in twelve strained cells. To first order it is the elastic compliance times Σ E·γ/V, where E is a mode's energy with its zero-point part, γ its Grüneisen tensor and V the volume. At 300 K that gives 1.41%, 1.36% and 1.43% along a, b and c. The cell then has a = 8.852, b = 9.338 and c = 9.696 Å, with α = 97.0°, β = 116.5° and γ = 100.2°, which is 4.4% larger in volume. The fractional coordinates are left as DFT's.

#### Thermal motion

An atom of mass m has U = Σ E·e·e*/(m·ω²), averaged over the mesh's wave vectors and summed over the branches, where E is a mode's energy with its zero-point part and e the atom's part of its eigenvector. These come from the learned potential's harmonic phonons, on a mesh of 8×6×8. A finite mesh misses a little of the longest waves' motion. At 300 K the distinct sites have the following, in Å², with B = 8π²U for the mean.

| Element and Wyckoff letter | x | y | z | Least U | Middle | Greatest | Mean U | B |
| --- | --- | --- | --- | --- | --- | --- | --- | --- |
| H a | 0.7107 | 0.6945 | 0.0231 | 0.0230 | 0.0247 | 0.0318 | 0.0265 | 2.09 |
| H a | 0.4641 | 0.8205 | 0.7804 | 0.0222 | 0.0254 | 0.0470 | 0.0315 | 2.49 |
| H a | 0.7833 | 0.9835 | 0.0506 | 0.0248 | 0.0296 | 0.0552 | 0.0365 | 2.88 |
| H a | 0.0467 | 0.6877 | 0.0186 | 0.0252 | 0.0269 | 0.0342 | 0.0288 | 2.27 |
| H a | 0.8437 | 0.5425 | 0.6711 | 0.0288 | 0.0451 | 0.0572 | 0.0437 | 3.45 |
| H a | 0.1035 | 0.9739 | 0.0308 | 0.0224 | 0.0328 | 0.0382 | 0.0311 | 2.45 |
| H a | 0.3779 | 0.6900 | 0.0137 | 0.0242 | 0.0272 | 0.0316 | 0.0276 | 2.18 |
| H a | 0.0055 | 0.2738 | 0.3562 | 0.0324 | 0.0504 | 0.0662 | 0.0497 | 3.92 |
| H a | 0.4500 | 0.9818 | 0.0491 | 0.0239 | 0.0289 | 0.0520 | 0.0349 | 2.76 |
| H a | 0.9602 | 0.5516 | 0.2416 | 0.0231 | 0.0297 | 0.0559 | 0.0362 | 2.86 |
| H a | 0.7669 | 0.3076 | 0.8568 | 0.0333 | 0.0500 | 0.0760 | 0.0531 | 4.19 |
| H a | 0.0206 | 0.8357 | 0.2489 | 0.0252 | 0.0254 | 0.0333 | 0.0280 | 2.21 |
| H a | 0.2813 | 0.5357 | 0.2246 | 0.0232 | 0.0342 | 0.0394 | 0.0323 | 2.55 |
| H a | 0.6149 | 0.2556 | 0.3589 | 0.0322 | 0.0511 | 0.0814 | 0.0549 | 4.33 |
| H a | 0.3545 | 0.8281 | 0.2479 | 0.0244 | 0.0276 | 0.0368 | 0.0296 | 2.34 |
| H a | 0.6225 | 0.5422 | 0.2237 | 0.0240 | 0.0300 | 0.0505 | 0.0348 | 2.75 |
| H a | 0.3641 | 0.2860 | 0.8594 | 0.0338 | 0.0514 | 0.0793 | 0.0548 | 4.33 |
| H a | 0.6787 | 0.8257 | 0.2483 | 0.0241 | 0.0254 | 0.0320 | 0.0272 | 2.14 |
| H a | 0.5183 | 0.0317 | 0.5358 | 0.0301 | 0.0362 | 0.0797 | 0.0486 | 3.84 |
| H a | 0.1791 | 0.5706 | 0.6562 | 0.0302 | 0.0498 | 0.0554 | 0.0451 | 3.56 |
| H a | 0.3077 | 0.7583 | 0.4893 | 0.0207 | 0.0275 | 0.0478 | 0.0320 | 2.53 |
| H a | 0.7535 | 0.7626 | 0.7872 | 0.0213 | 0.0271 | 0.0365 | 0.0283 | 2.24 |
| H a | 0.8268 | 0.9490 | 0.6640 | 0.0293 | 0.0310 | 0.0671 | 0.0425 | 3.35 |
| H a | 0.6007 | 0.7112 | 0.4871 | 0.0227 | 0.0268 | 0.0640 | 0.0378 | 2.99 |
| H a | 0.1172 | 0.7947 | 0.7827 | 0.0209 | 0.0239 | 0.0453 | 0.0300 | 2.37 |
| H a | 0.1934 | 0.9863 | 0.5632 | 0.0315 | 0.0503 | 0.0690 | 0.0503 | 3.97 |
| H a | 0.9483 | 0.7499 | 0.4877 | 0.0208 | 0.0239 | 0.0515 | 0.0321 | 2.53 |
| Mg a | 0.5740 | 0.8444 | 0.0188 | 0.0106 | 0.0153 | 0.0189 | 0.0149 | 1.18 |
| Mg a | 0.9047 | 0.8392 | 0.0170 | 0.0104 | 0.0138 | 0.0216 | 0.0152 | 1.20 |
| Mg a | 0.2420 | 0.8432 | 0.0181 | 0.0101 | 0.0147 | 0.0212 | 0.0153 | 1.21 |
| Mg a | 0.8260 | 0.6856 | 0.2542 | 0.0104 | 0.0142 | 0.0198 | 0.0148 | 1.17 |
| Mg a | 0.1617 | 0.6829 | 0.2549 | 0.0101 | 0.0145 | 0.0221 | 0.0156 | 1.23 |
| Mg a | 0.4889 | 0.6719 | 0.2509 | 0.0103 | 0.0147 | 0.0228 | 0.0159 | 1.26 |
| Mg a | 0.2075 | 0.7864 | 0.6294 | 0.0105 | 0.0150 | 0.0255 | 0.0170 | 1.34 |
| Mg a | 0.5815 | 0.8608 | 0.6384 | 0.0128 | 0.0166 | 0.0253 | 0.0182 | 1.44 |
| Mg a | 0.8616 | 0.7528 | 0.6423 | 0.0110 | 0.0153 | 0.0241 | 0.0168 | 1.33 |
| K a | 0.8431 | 0.0723 | 0.4555 | 0.0212 | 0.0323 | 0.0591 | 0.0376 | 2.97 |
| Rb a | 0.5211 | 0.4979 | 0.7286 | 0.0186 | 0.0252 | 0.0439 | 0.0293 | 2.31 |
| Rb a | 0.2669 | 0.1584 | 0.3284 | 0.0230 | 0.0341 | 0.0540 | 0.0370 | 2.92 |
| Rb a | 0.6835 | 0.2691 | 0.0999 | 0.0211 | 0.0259 | 0.0347 | 0.0272 | 2.15 |
| Rb a | 0.1012 | 0.4036 | 0.8810 | 0.0228 | 0.0286 | 0.0427 | 0.0313 | 2.47 |
| Au a | 0.7302 | 0.4020 | 0.5091 | 0.0189 | 0.0242 | 0.0288 | 0.0240 | 1.89 |
| Au a | 0.0836 | 0.4268 | 0.4979 | 0.0197 | 0.0238 | 0.0304 | 0.0246 | 1.94 |
| Au a | 0.2847 | 0.1336 | 0.7159 | 0.0223 | 0.0260 | 0.0286 | 0.0257 | 2.03 |
| Au a | 0.6450 | 0.1697 | 0.6980 | 0.0200 | 0.0220 | 0.0320 | 0.0247 | 1.95 |

| T (K) | Mean U of H | Mean U of Mg | Mean U of K | Mean U of Rb | Mean U of Au |
| --- | --- | --- | --- | --- | --- |
| 0 | 0.0213 | 0.0039 | 0.0052 | 0.0034 | 0.0020 |
| 100 | 0.0250 | 0.0066 | 0.0134 | 0.0108 | 0.0084 |
| 200 | 0.0307 | 0.0111 | 0.0253 | 0.0209 | 0.0165 |
| 300 | 0.0373 | 0.0160 | 0.0376 | 0.0312 | 0.0247 |
| 400 | 0.0446 | 0.0210 | 0.0499 | 0.0415 | 0.0329 |
| 600 | 0.0605 | 0.0312 | 0.0746 | 0.0622 | 0.0493 |
| 900 | 0.0860 | 0.0465 | 0.1118 | 0.0932 | 0.0740 |

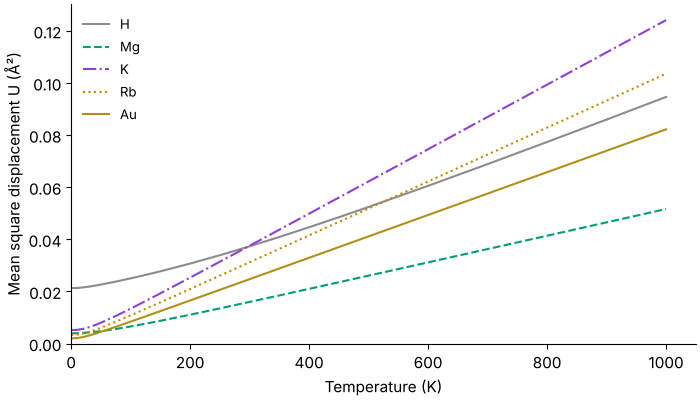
The harmonic mean square displacement along one direction in S4, averaged over directions and over each element's atoms. What remains at 0 K is zero-point motion.

#### The strongest X-ray line, worked through

For 0 1 0, d = 8.9480 Å, so 2θ = 9.88° and sin θ/λ = 0.0559 per Å. Each element's sum is over its atoms in the calculated cell of 45, and holds their phases and thermal factors.

| Element | f (electrons) | Sum, real part | Imaginary part |
| --- | --- | --- | --- |
| H | 0.95 | 1.319 | −9.350 |
| Mg | 11.41 | 1.248 | −7.922 |
| K | 18.04 | 0.893 | 0.437 |
| Rb | 35.76 | −1.390 | 2.394 |
| Au | 77.69 | −0.558 | 2.626 |

Adding f times each sum gives |F| = 207.5 electrons. The line's strength is |F|² times the number of equivalent reflections, 2, times the Lorentz and polarisation factor (1 + cos²2θ)/(sin²θ·cos θ) = 266.9. Neutrons have the same form without the factor 1 + cos²2θ.

#### Lines

From 2θ = 3.1° to 70°, 308 distinct reflections reach 1% of the strongest for X-rays or for neutrons. These are the 150 strongest. Reflections that overlap are listed apart.

| h k l | d (Å) | 2θ (°) | Equivalents | X-ray F (electrons) | X-ray strength (strongest = 100) | Neutron F (fm) | Neutron strength (strongest = 100) |
| --- | --- | --- | --- | --- | --- | --- | --- |
| 0 1 0 | 8.9480 | 9.88 | 2 | 207.5 | 100.0 | 32.3 | 72.0 |
| 0 0 1 | 8.4458 | 10.47 | 2 | 218.4 | 98.6 | 19.0 | 22.2 |
| 1 0 −1 | 7.8383 | 11.28 | 2 | 56.6 | 5.7 | 5.7 | 1.7 |
| 0 1 −1 | 6.9904 | 12.65 | 2 | 70.3 | 7.0 | 9.2 | 3.6 |
| 1 −1 0 | 6.7445 | 13.12 | 2 | 117.2 | 18.0 | 3.2 | 0.4 |
| 1 1 −1 | 5.7419 | 15.42 | 2 | 91.6 | 7.9 | 4.1 | 0.5 |
| 0 1 1 | 5.5425 | 15.98 | 2 | 210.6 | 38.8 | 17.3 | 8.0 |
| 1 −1 1 | 4.7243 | 18.77 | 2 | 79.6 | 4.0 | 9.2 | 1.6 |
| 1 0 1 | 4.6641 | 19.01 | 2 | 94.1 | 5.4 | 11.2 | 2.4 |
| 1 1 −2 | 4.4066 | 20.13 | 2 | 34.9 | 0.7 | 19.0 | 6.1 |
| 1 −2 0 | 4.3919 | 20.20 | 2 | 180.8 | 17.7 | 11.9 | 2.4 |
| 0 2 −1 | 4.3900 | 20.21 | 2 | 133.2 | 9.6 | 4.3 | 0.3 |
| 2 0 −1 | 4.3544 | 20.38 | 2 | 55.6 | 1.6 | 23.6 | 9.2 |
| −2 1 1 | 4.2237 | 21.02 | 2 | 35.0 | 0.6 | 20.5 | 6.5 |
| 0 0 2 | 4.2229 | 21.02 | 2 | 87.3 | 3.8 | 16.4 | 4.2 |
| 0 1 −2 | 4.2079 | 21.10 | 2 | 130.6 | 8.4 | 11.7 | 2.1 |
| −1 2 1 | 3.9808 | 22.31 | 2 | 147.8 | 9.6 | 19.7 | 5.4 |
| 2 0 −2 | 3.9192 | 22.67 | 2 | 107.3 | 4.9 | 3.0 | 0.1 |
| 2 0 0 | 3.8232 | 23.25 | 2 | 212.7 | 18.3 | 27.4 | 9.6 |
| 1 −2 1 | 3.8175 | 23.28 | 2 | 28.7 | 0.3 | 34.6 | 15.3 |
| 1 2 −1 | 3.7969 | 23.41 | 2 | 91.7 | 3.3 | 11.3 | 1.6 |
| 2 1 −1 | 3.6660 | 24.26 | 2 | 36.2 | 0.5 | 20.4 | 4.9 |
| −2 1 2 | 3.6646 | 24.27 | 2 | 250.9 | 23.2 | 39.0 | 18.0 |
| 0 2 1 | 3.6258 | 24.53 | 2 | 27.6 | 0.3 | 34.8 | 14.0 |
| 0 1 2 | 3.5212 | 25.27 | 2 | 147.2 | 7.3 | 15.7 | 2.7 |
| 2 1 −2 | 3.5196 | 25.28 | 2 | 101.8 | 3.5 | 27.0 | 7.9 |
| 0 2 −2 | 3.4952 | 25.46 | 2 | 245.1 | 20.0 | 14.5 | 2.3 |
| 1 2 −2 | 3.4403 | 25.88 | 2 | 111.7 | 4.0 | 36.9 | 14.2 |
| 1 −1 2 | 3.2331 | 27.57 | 2 | 220.8 | 13.7 | 39.8 | 14.7 |
| 2 1 0 | 3.2254 | 27.63 | 2 | 278.9 | 21.8 | 45.6 | 19.2 |
| 1 0 −3 | 3.1825 | 28.01 | 2 | 197.2 | 10.6 | 42.4 | 16.1 |
| 1 1 −3 | 3.1512 | 28.30 | 2 | 110.0 | 3.2 | 19.8 | 3.4 |
| 1 0 2 | 3.1178 | 28.61 | 2 | 257.6 | 17.3 | 53.9 | 25.1 |
| 1 −3 0 | 3.0617 | 29.14 | 2 | 197.0 | 9.7 | 43.8 | 16.0 |
| 0 3 −1 | 3.0388 | 29.37 | 2 | 320.8 | 25.4 | 68.7 | 38.8 |
| −2 2 2 | 3.0317 | 29.44 | 2 | 230.4 | 13.0 | 45.8 | 17.1 |
| 2 0 1 | 2.9864 | 29.90 | 2 | 117.3 | 3.3 | 31.7 | 8.0 |
| 0 3 0 | 2.9827 | 29.93 | 2 | 255.3 | 15.4 | 54.6 | 23.6 |
| 2 1 −3 | 2.9478 | 30.30 | 2 | 195.8 | 8.8 | 19.6 | 3.0 |
| −3 1 1 | 2.8974 | 30.84 | 2 | 200.3 | 8.9 | 10.9 | 0.9 |
| 2 −2 1 | 2.8921 | 30.89 | 2 | 124.1 | 3.4 | 10.9 | 0.9 |
| 0 1 −3 | 2.8804 | 31.02 | 2 | 320.6 | 22.5 | 71.6 | 38.0 |
| −2 1 3 | 2.8759 | 31.07 | 2 | 174.5 | 6.6 | 37.6 | 10.5 |
| 3 0 −2 | 2.8756 | 31.08 | 2 | 151.6 | 5.0 | 10.8 | 0.9 |
| 2 2 −2 | 2.8709 | 31.13 | 2 | 169.9 | 6.3 | 5.8 | 0.2 |
| −1 1 3 | 2.8660 | 31.18 | 2 | 157.0 | 5.3 | 33.4 | 8.2 |
| −3 1 2 | 2.8551 | 31.31 | 2 | 58.8 | 0.7 | 30.2 | 6.6 |
| 3 0 −1 | 2.8466 | 31.40 | 2 | 44.1 | 0.4 | 24.7 | 4.4 |
| −1 3 1 | 2.8400 | 31.48 | 2 | 180.9 | 6.9 | 40.4 | 11.7 |
| 0 0 3 | 2.8153 | 31.76 | 2 | 86.1 | 1.5 | 23.3 | 3.9 |
| 0 2 2 | 2.7713 | 32.28 | 2 | 323.7 | 21.1 | 120.6 | 100.0 |
| 0 3 −2 | 2.7501 | 32.53 | 2 | 166.5 | 5.5 | 54.5 | 20.1 |
| 1 3 −1 | 2.7381 | 32.68 | 2 | 116.2 | 2.6 | 33.5 | 7.5 |
| −3 2 1 | 2.6745 | 33.48 | 2 | 283.1 | 14.9 | 12.7 | 1.0 |
| 0 2 −3 | 2.6739 | 33.49 | 2 | 206.7 | 7.9 | 44.8 | 12.9 |
| 3 −1 0 | 2.6390 | 33.94 | 2 | 368.2 | 24.5 | 116.0 | 84.3 |
| 3 1 −2 | 2.6338 | 34.01 | 2 | 253.8 | 11.6 | 20.6 | 2.7 |
| 2 1 1 | 2.6182 | 34.22 | 2 | 170.4 | 5.1 | 31.9 | 6.3 |
| 3 0 −3 | 2.6128 | 34.29 | 2 | 347.5 | 21.3 | 110.1 | 74.5 |
| 2 2 0 | 2.5923 | 34.57 | 2 | 174.1 | 5.2 | 48.4 | 14.2 |
| −3 2 2 | 2.5871 | 34.64 | 2 | 153.0 | 4.0 | 23.8 | 3.4 |
| 2 2 −3 | 2.5851 | 34.67 | 2 | 235.6 | 9.6 | 5.2 | 0.2 |
| 3 1 −1 | 2.5592 | 35.03 | 2 | 166.3 | 4.7 | 6.6 | 0.3 |
| 3 0 0 | 2.5488 | 35.18 | 2 | 65.0 | 0.7 | 41.7 | 10.2 |
| −3 1 3 | 2.5459 | 35.22 | 2 | 78.2 | 1.0 | 49.5 | 14.3 |
| 1 −3 2 | 2.5303 | 35.45 | 2 | 171.9 | 4.8 | 7.1 | 0.3 |
| 3 −2 0 | 2.5139 | 35.69 | 2 | 257.8 | 10.7 | 45.8 | 12.0 |
| −2 2 3 | 2.4900 | 36.04 | 2 | 139.9 | 3.1 | 31.4 | 5.5 |
| 3 1 −3 | 2.4718 | 36.32 | 2 | 219.8 | 7.5 | 30.2 | 5.1 |
| −1 3 2 | 2.4302 | 36.96 | 2 | 163.0 | 4.0 | 31.1 | 5.2 |
| 2 1 −4 | 2.3737 | 37.87 | 2 | 172.0 | 4.2 | 21.0 | 2.3 |
| 0 3 −3 | 2.3301 | 38.61 | 2 | 180.7 | 4.4 | 92.3 | 42.2 |
| −3 3 1 | 2.3220 | 38.75 | 2 | 85.7 | 1.0 | 34.2 | 5.8 |
| 2 3 −2 | 2.3131 | 38.90 | 2 | 185.8 | 4.6 | 47.0 | 10.8 |
| 0 4 −1 | 2.2961 | 39.20 | 2 | 135.5 | 2.4 | 29.5 | 4.2 |
| 3 2 −2 | 2.2800 | 39.49 | 2 | 76.7 | 0.8 | 26.9 | 3.4 |
| 2 3 −1 | 2.2782 | 39.52 | 2 | 165.7 | 3.5 | 51.4 | 12.5 |
| 3 −1 1 | 2.2581 | 39.89 | 2 | 102.9 | 1.3 | 53.9 | 13.6 |
| 3 −3 0 | 2.2482 | 40.07 | 2 | 164.6 | 3.4 | 51.2 | 12.1 |
| 0 4 0 | 2.2370 | 40.28 | 2 | 220.9 | 6.0 | 72.1 | 23.8 |
| 3 0 −4 | 2.2356 | 40.31 | 2 | 97.8 | 1.2 | 53.8 | 13.3 |
| −3 3 2 | 2.2299 | 40.42 | 2 | 259.3 | 8.3 | 73.7 | 24.8 |
| 0 3 2 | 2.2100 | 40.80 | 2 | 133.9 | 2.2 | 54.7 | 13.4 |
| 3 2 −3 | 2.2041 | 40.91 | 2 | 147.6 | 2.6 | 37.6 | 6.3 |
| 3 2 −1 | 2.1982 | 41.03 | 2 | 260.0 | 8.0 | 63.6 | 18.0 |
| 0 4 −2 | 2.1950 | 41.09 | 2 | 4.5 | 0.0 | 55.5 | 13.6 |
| 2 3 −3 | 2.1865 | 41.26 | 2 | 178.2 | 3.7 | 34.1 | 5.1 |
| 0 2 3 | 2.1699 | 41.59 | 2 | 255.5 | 7.5 | 46.0 | 9.2 |
| 3 0 1 | 2.1693 | 41.60 | 2 | 136.3 | 2.1 | 83.4 | 30.1 |
| 0 1 −4 | 2.1687 | 41.61 | 2 | 140.8 | 2.3 | 58.0 | 14.6 |
| −3 1 4 | 2.1621 | 41.74 | 2 | 141.3 | 2.3 | 82.1 | 29.0 |
| 1 −3 3 | 2.1176 | 42.66 | 2 | 182.1 | 3.6 | 1.8 | 0.0 |
| 1 −4 2 | 2.1133 | 42.75 | 2 | 221.1 | 5.3 | 29.1 | 3.5 |
| 0 0 4 | 2.1115 | 42.79 | 2 | 174.1 | 3.3 | 20.3 | 1.7 |
| 0 4 1 | 2.0497 | 44.15 | 2 | 173.0 | 3.0 | 34.1 | 4.5 |
| −3 3 3 | 2.0211 | 44.81 | 2 | 203.1 | 4.0 | 48.2 | 8.8 |
| −4 2 3 | 2.0120 | 45.02 | 2 | 149.7 | 2.2 | 39.3 | 5.8 |
| 3 2 0 | 2.0018 | 45.26 | 2 | 174.6 | 2.9 | 39.0 | 5.7 |
| 0 4 −3 | 1.9862 | 45.64 | 2 | 40.4 | 0.2 | 50.1 | 9.2 |
| 3 1 1 | 1.9848 | 45.67 | 2 | 21.6 | 0.0 | 29.8 | 3.3 |
| −3 4 1 | 1.9760 | 45.89 | 2 | 96.8 | 0.9 | 64.0 | 14.9 |
| 2 −1 3 | 1.9507 | 46.52 | 2 | 142.2 | 1.8 | 35.3 | 4.4 |
| 3 3 −2 | 1.9405 | 46.78 | 2 | 72.3 | 0.5 | 55.2 | 10.8 |
| 2 −2 3 | 1.9356 | 46.90 | 2 | 133.2 | 1.6 | 39.2 | 5.4 |
| 2 1 −5 | 1.9320 | 47.00 | 2 | 225.7 | 4.5 | 49.0 | 8.4 |
| 2 0 −5 | 1.9230 | 47.23 | 2 | 190.5 | 3.1 | 48.6 | 8.2 |
| 3 −1 2 | 1.9012 | 47.80 | 2 | 104.2 | 0.9 | 42.3 | 6.1 |
| 3 0 −5 | 1.8841 | 48.26 | 2 | 90.5 | 0.7 | 36.1 | 4.4 |
| 0 3 3 | 1.8475 | 49.28 | 2 | 225.6 | 4.0 | 41.3 | 5.5 |
| 3 −4 1 | 1.8355 | 49.63 | 2 | 206.9 | 3.3 | 22.5 | 1.6 |
| 3 0 2 | 1.8285 | 49.83 | 2 | 212.4 | 3.5 | 40.1 | 5.1 |
| 0 4 2 | 1.8129 | 50.29 | 2 | 36.6 | 0.1 | 86.6 | 23.4 |
| 0 5 −2 | 1.8022 | 50.61 | 2 | 192.0 | 2.7 | 68.0 | 14.3 |
| −3 4 3 | 1.7473 | 52.32 | 2 | 220.4 | 3.3 | 26.5 | 2.0 |
| 0 1 −5 | 1.7336 | 52.76 | 2 | 191.0 | 2.5 | 43.2 | 5.4 |
| 2 4 −4 | 1.7202 | 53.21 | 2 | 210.9 | 2.9 | 37.6 | 4.0 |
| −3 2 5 | 1.6989 | 53.92 | 2 | 291.4 | 5.4 | 65.8 | 12.1 |
| 3 1 2 | 1.6988 | 53.93 | 2 | 297.7 | 5.7 | 58.0 | 9.4 |
| 0 0 5 | 1.6892 | 54.26 | 2 | 229.4 | 3.3 | 36.6 | 3.7 |
| 3 −5 0 | 1.6854 | 54.39 | 2 | 221.2 | 3.1 | 41.6 | 4.8 |
| 3 4 −3 | 1.6550 | 55.48 | 2 | 191.3 | 2.2 | 38.0 | 3.8 |
| 3 −2 3 | 1.6185 | 56.84 | 2 | 210.6 | 2.5 | 60.9 | 9.5 |
| −5 3 3 | 1.6143 | 57.00 | 2 | 158.2 | 1.4 | 36.1 | 3.3 |
| 3 1 −6 | 1.6004 | 57.54 | 2 | 197.5 | 2.2 | 60.2 | 9.1 |
| 0 1 5 | 1.5948 | 57.76 | 2 | 220.0 | 2.6 | 44.7 | 5.0 |
| 0 4 3 | 1.5841 | 58.19 | 2 | 41.6 | 0.1 | 46.8 | 5.4 |
| 5 −1 0 | 1.5771 | 58.47 | 2 | 223.3 | 2.7 | 52.4 | 6.7 |
| 3 −3 3 | 1.5748 | 58.57 | 2 | 194.6 | 2.0 | 36.8 | 3.3 |
| 5 0 −5 | 1.5677 | 58.86 | 2 | 194.8 | 2.0 | 45.0 | 4.9 |
| −5 1 5 | 1.5588 | 59.23 | 2 | 217.1 | 2.4 | 42.8 | 4.4 |
| 4 −2 2 | 1.5553 | 59.38 | 2 | 150.2 | 1.2 | 37.4 | 3.3 |
| 3 2 −6 | 1.5533 | 59.46 | 2 | 174.9 | 1.6 | 36.7 | 3.2 |
| 1 −2 5 | 1.5502 | 59.59 | 2 | 171.1 | 1.5 | 46.4 | 5.1 |
| 5 0 0 | 1.5293 | 60.49 | 2 | 172.1 | 1.5 | 38.3 | 3.4 |
| 0 4 −5 | 1.5260 | 60.63 | 2 | 168.8 | 1.4 | 37.8 | 3.3 |
| 0 6 −2 | 1.5194 | 60.93 | 2 | 200.2 | 1.9 | 47.5 | 5.2 |
| −4 4 4 | 1.5158 | 61.08 | 2 | 77.7 | 0.3 | 38.9 | 3.5 |
| 5 2 −2 | 1.5126 | 61.23 | 2 | 159.1 | 1.2 | 40.5 | 3.7 |
| −1 6 1 | 1.4801 | 62.73 | 2 | 227.7 | 2.4 | 39.2 | 3.4 |
| −6 1 3 | 1.4750 | 62.96 | 2 | 293.2 | 3.9 | 25.2 | 1.4 |
| 0 2 5 | 1.4730 | 63.06 | 2 | 39.3 | 0.1 | 38.2 | 3.2 |
| 5 2 −1 | 1.4414 | 64.61 | 2 | 177.8 | 1.3 | 46.6 | 4.6 |
| 3 5 −4 | 1.4064 | 66.42 | 2 | 71.3 | 0.2 | 44.5 | 4.0 |
| 0 3 −6 | 1.4026 | 66.62 | 2 | 158.3 | 1.0 | 53.5 | 5.8 |
| 0 4 4 | 1.3856 | 67.55 | 2 | 114.7 | 0.5 | 42.1 | 3.5 |
| 2 6 −2 | 1.3691 | 68.48 | 2 | 195.9 | 1.4 | 44.5 | 3.9 |
| 2 6 −3 | 1.3638 | 68.78 | 2 | 134.4 | 0.7 | 40.6 | 3.2 |
| 3 −6 2 | 1.3618 | 68.89 | 2 | 99.5 | 0.4 | 40.6 | 3.2 |
| 6 1 −2 | 1.3612 | 68.93 | 2 | 28.2 | 0.0 | 45.2 | 3.9 |
| 2 2 −7 | 1.3567 | 69.19 | 2 | 145.2 | 0.8 | 43.4 | 3.6 |

### Limits

As a test, six supercells were drawn from the harmonic phonons' own distribution of displacements, with zero-point motion. This is the rms force that the harmonic constants miss in them, as a share of the whole, at the first of 100, 300 and 600 K where it passes 40%. The test's supercell is smaller than the phonons', and has harmonic constants of its own. A large share need not shift an element's mean frequency much.

| T (K) | All atoms of S4 | H | Mg | K | Rb | Au |
| --- | --- | --- | --- | --- | --- | --- |
| 100 | 37% | 35% | 45% | 34% | 38% | 37% |
| 300 | 41% | 39% | 44% | 56% | 41% | 41% |

Texture, absorption, anomalous scattering and diffuse scattering are left out. In S4 41% of the rms force at 300 K isn't harmonic, so its values at that temperature and above are rough. For Mg in S4 45% of the rms force isn't harmonic at 100 K, so that element's motion is rough from there. No separate long-range electric term is added to the phonons, so the splitting of longitudinal from transverse optical modes is missing at Γ and rough near it. Ordinary hydrogen gives neutrons a large incoherent background, and the deuteride's strengths would differ.

## Local structure and the atoms' vibrations of polymorph S4

The phonons here are calculated in the learned interatomic potential that was used for the structure search.

Total scattering and X-ray absorption fine structure see distances between atoms, blurred by vibration. Neighbours tend to move together, so the blur is less than their separate motions would give. For two atoms joined by the unit vector d, the mean square relative displacement is σ² = d·U₁·d + d·U₂·d − 2⟨(d·u₁)(d·u₂)⟩, where U is an atom's own mean square displacement and the last term is summed over all the phonons with their phases.

### Polymorph S4

The phonons are the learned potential's, from a supercell of 2745 atoms and a mesh of 8×6×8 wave vectors. Distances are those of its static structure, with no thermal expansion.

#### Near contacts

Each row is a set of contacts that symmetry makes equal, in the first shell of its two elements. Two elements are listed if their shortest distance is within 1.25 times the larger of their nearest-neighbour distances. A shell ends at the widest gap in their distances that begins within 1.35 times the shortest. σ² is in Å². The last column is the share of the two atoms' separate motion at 300 K that their moving together removes.

| Pair | Length (Å) | In the primitive cell | σ² at 20 K | σ² at 100 K | σ² at 200 K | σ² at 300 K | σ² at 450 K | σ² at 600 K | Correlation |
| --- | --- | --- | --- | --- | --- | --- | --- | --- | --- |
| Mg–H | 1.870 | 1 | 0.0152 | 0.0152 | 0.0154 | 0.0157 | 0.0167 | 0.0183 | 61% |
| Mg–H | 1.873 | 1 | 0.0152 | 0.0153 | 0.0154 | 0.0158 | 0.0169 | 0.0185 | 61% |
| Mg–H | 1.874 | 1 | 0.0153 | 0.0154 | 0.0155 | 0.0158 | 0.0168 | 0.0184 | 60% |
| Mg–H | 1.875 | 1 | 0.0160 | 0.0161 | 0.0164 | 0.0170 | 0.0185 | 0.0206 | 69% |
| Mg–H | 1.876 | 1 | 0.0154 | 0.0154 | 0.0156 | 0.0160 | 0.0170 | 0.0187 | 60% |
| Mg–H | 1.882 | 1 | 0.0156 | 0.0157 | 0.0159 | 0.0162 | 0.0174 | 0.0191 | 61% |
| Mg–H | 1.884 | 1 | 0.0153 | 0.0154 | 0.0156 | 0.0160 | 0.0172 | 0.0189 | 62% |
| Mg–H | 1.885 | 1 | 0.0157 | 0.0158 | 0.0159 | 0.0163 | 0.0174 | 0.0192 | 61% |
| Mg–H | 1.886 | 1 | 0.0154 | 0.0155 | 0.0158 | 0.0162 | 0.0173 | 0.0191 | 60% |
| Mg–H | 1.894 | 1 | 0.0156 | 0.0157 | 0.0159 | 0.0164 | 0.0176 | 0.0194 | 60% |
| Mg–H | 1.895 | 1 | 0.0159 | 0.0160 | 0.0162 | 0.0166 | 0.0178 | 0.0197 | 59% |
| Mg–H | 1.899 | 1 | 0.0162 | 0.0163 | 0.0165 | 0.0170 | 0.0183 | 0.0203 | 62% |
| Mg–H | 1.908 | 1 | 0.0155 | 0.0157 | 0.0162 | 0.0170 | 0.0187 | 0.0210 | 48% |
| Mg–H | 1.919 | 1 | 0.0165 | 0.0166 | 0.0170 | 0.0175 | 0.0190 | 0.0213 | 60% |
| Mg–H | 1.936 | 1 | 0.0160 | 0.0161 | 0.0167 | 0.0175 | 0.0194 | 0.0218 | 50% |
| Mg–H | 1.944 | 1 | 0.0164 | 0.0166 | 0.0172 | 0.0182 | 0.0202 | 0.0230 | 53% |
| Mg–H | 1.947 | 1 | 0.0164 | 0.0165 | 0.0171 | 0.0180 | 0.0199 | 0.0225 | 47% |
| Mg–H | 1.953 | 1 | 0.0152 | 0.0155 | 0.0164 | 0.0176 | 0.0198 | 0.0225 | 52% |
| Mg–H | 1.954 | 1 | 0.0174 | 0.0176 | 0.0184 | 0.0196 | 0.0221 | 0.0254 | 61% |
| Mg–H | 1.955 | 1 | 0.0168 | 0.0170 | 0.0177 | 0.0187 | 0.0208 | 0.0237 | 51% |
| Mg–H | 1.966 | 1 | 0.0181 | 0.0182 | 0.0187 | 0.0196 | 0.0219 | 0.0249 | 54% |
| Mg–H | 1.966 | 1 | 0.0179 | 0.0183 | 0.0191 | 0.0202 | 0.0229 | 0.0263 | 59% |
| Mg–H | 1.966 | 1 | 0.0155 | 0.0158 | 0.0167 | 0.0180 | 0.0204 | 0.0233 | 50% |
| Mg–H | 1.970 | 1 | 0.0168 | 0.0171 | 0.0181 | 0.0194 | 0.0222 | 0.0255 | 50% |
| Mg–H | 1.970 | 1 | 0.0169 | 0.0172 | 0.0181 | 0.0195 | 0.0223 | 0.0258 | 49% |
| Mg–H | 1.976 | 1 | 0.0178 | 0.0180 | 0.0186 | 0.0195 | 0.0218 | 0.0248 | 53% |
| Mg–H | 1.979 | 1 | 0.0181 | 0.0183 | 0.0189 | 0.0199 | 0.0223 | 0.0254 | 51% |
| Mg–H | 1.979 | 1 | 0.0175 | 0.0178 | 0.0187 | 0.0200 | 0.0227 | 0.0262 | 45% |
| Mg–H | 1.980 | 1 | 0.0177 | 0.0179 | 0.0187 | 0.0201 | 0.0230 | 0.0266 | 64% |
| Mg–H | 1.982 | 1 | 0.0175 | 0.0178 | 0.0186 | 0.0197 | 0.0223 | 0.0256 | 46% |
| Mg–H | 1.988 | 1 | 0.0176 | 0.0179 | 0.0186 | 0.0198 | 0.0223 | 0.0256 | 48% |
| Mg–H | 1.990 | 1 | 0.0182 | 0.0184 | 0.0191 | 0.0201 | 0.0226 | 0.0258 | 51% |
| Mg–H | 1.990 | 1 | 0.0184 | 0.0186 | 0.0193 | 0.0205 | 0.0232 | 0.0266 | 54% |
| Mg–H | 1.994 | 1 | 0.0186 | 0.0188 | 0.0195 | 0.0206 | 0.0232 | 0.0267 | 48% |
| Mg–H | 1.994 | 1 | 0.0190 | 0.0195 | 0.0208 | 0.0227 | 0.0265 | 0.0311 | 48% |
| Mg–H | 1.996 | 1 | 0.0189 | 0.0191 | 0.0198 | 0.0210 | 0.0237 | 0.0273 | 53% |
| Mg–H | 1.999 | 1 | 0.0183 | 0.0187 | 0.0198 | 0.0214 | 0.0247 | 0.0287 | 40% |
| Mg–H | 2.005 | 1 | 0.0191 | 0.0193 | 0.0201 | 0.0214 | 0.0244 | 0.0282 | 48% |
| Mg–H | 2.006 | 1 | 0.0193 | 0.0195 | 0.0202 | 0.0214 | 0.0242 | 0.0280 | 52% |
| Mg–H | 2.012 | 1 | 0.0175 | 0.0179 | 0.0192 | 0.0209 | 0.0243 | 0.0283 | 45% |
| Mg–H | 2.012 | 1 | 0.0193 | 0.0195 | 0.0202 | 0.0215 | 0.0244 | 0.0281 | 50% |
| Mg–H | 2.018 | 1 | 0.0199 | 0.0201 | 0.0209 | 0.0223 | 0.0255 | 0.0296 | 51% |
| Mg–H | 2.018 | 1 | 0.0193 | 0.0196 | 0.0205 | 0.0221 | 0.0254 | 0.0295 | 47% |
| Mg–H | 2.019 | 1 | 0.0192 | 0.0195 | 0.0204 | 0.0217 | 0.0248 | 0.0287 | 53% |
| Mg–H | 2.019 | 1 | 0.0199 | 0.0201 | 0.0209 | 0.0224 | 0.0256 | 0.0298 | 52% |
| Mg–H | 2.021 | 1 | 0.0190 | 0.0194 | 0.0206 | 0.0223 | 0.0260 | 0.0304 | 44% |
| Mg–H | 2.022 | 1 | 0.0198 | 0.0200 | 0.0209 | 0.0223 | 0.0256 | 0.0298 | 46% |
| Mg–H | 2.023 | 1 | 0.0202 | 0.0205 | 0.0213 | 0.0228 | 0.0262 | 0.0305 | 54% |
| Mg–H | 2.024 | 1 | 0.0201 | 0.0205 | 0.0217 | 0.0238 | 0.0282 | 0.0334 | 63% |
| Mg–H | 2.025 | 1 | 0.0190 | 0.0195 | 0.0210 | 0.0232 | 0.0275 | 0.0326 | 63% |
| Mg–H | 2.026 | 1 | 0.0219 | 0.0225 | 0.0242 | 0.0267 | 0.0318 | 0.0379 | 43% |
| Mg–H | 2.059 | 1 | 0.0208 | 0.0216 | 0.0235 | 0.0262 | 0.0314 | 0.0374 | 35% |
| Mg–H | 2.063 | 1 | 0.0213 | 0.0217 | 0.0230 | 0.0250 | 0.0293 | 0.0347 | 40% |
| Mg–H | 2.121 | 1 | 0.0231 | 0.0248 | 0.0287 | 0.0337 | 0.0423 | 0.0520 | 30% |
| K–H | 2.441 | 1 | 0.0198 | 0.0204 | 0.0220 | 0.0243 | 0.0289 | 0.0343 | 63% |
| K–H | 2.527 | 1 | 0.0188 | 0.0201 | 0.0229 | 0.0262 | 0.0320 | 0.0385 | 52% |
| K–H | 2.667 | 1 | 0.0287 | 0.0305 | 0.0348 | 0.0410 | 0.0525 | 0.0653 | 56% |
| K–H | 2.764 | 1 | 0.0317 | 0.0349 | 0.0418 | 0.0510 | 0.0672 | 0.0848 | 60% |
| Rb–H | 2.694 | 1 | 0.0188 | 0.0211 | 0.0251 | 0.0295 | 0.0369 | 0.0451 | 46% |
| Rb–H | 2.696 | 1 | 0.0214 | 0.0226 | 0.0252 | 0.0286 | 0.0349 | 0.0423 | 48% |
| Rb–H | 2.711 | 1 | 0.0239 | 0.0249 | 0.0272 | 0.0307 | 0.0376 | 0.0456 | 48% |
| Rb–H | 2.746 | 1 | 0.0201 | 0.0233 | 0.0289 | 0.0352 | 0.0456 | 0.0567 | 51% |
| Rb–H | 2.768 | 1 | 0.0250 | 0.0270 | 0.0310 | 0.0364 | 0.0464 | 0.0574 | 51% |
| Rb–H | 2.768 | 1 | 0.0256 | 0.0273 | 0.0310 | 0.0363 | 0.0460 | 0.0568 | 53% |
| Rb–H | 2.786 | 1 | 0.0256 | 0.0274 | 0.0314 | 0.0369 | 0.0471 | 0.0584 | 51% |
| Rb–H | 2.787 | 1 | 0.0255 | 0.0276 | 0.0322 | 0.0384 | 0.0493 | 0.0614 | 54% |
| Rb–H | 2.800 | 1 | 0.0251 | 0.0274 | 0.0321 | 0.0383 | 0.0493 | 0.0615 | 52% |
| Rb–H | 2.801 | 1 | 0.0249 | 0.0275 | 0.0324 | 0.0388 | 0.0501 | 0.0625 | 55% |
| Rb–H | 2.807 | 1 | 0.0259 | 0.0282 | 0.0330 | 0.0393 | 0.0506 | 0.0630 | 46% |
| Rb–H | 2.840 | 1 | 0.0267 | 0.0289 | 0.0333 | 0.0392 | 0.0499 | 0.0620 | 36% |
| Rb–H | 2.877 | 1 | 0.0252 | 0.0287 | 0.0354 | 0.0434 | 0.0570 | 0.0716 | 46% |
| Rb–H | 2.882 | 1 | 0.0276 | 0.0314 | 0.0385 | 0.0474 | 0.0627 | 0.0792 | 51% |
| Rb–H | 2.884 | 1 | 0.0193 | 0.0232 | 0.0300 | 0.0372 | 0.0487 | 0.0610 | 32% |
| Rb–H | 2.891 | 1 | 0.0326 | 0.0364 | 0.0444 | 0.0550 | 0.0733 | 0.0930 | 50% |
| Rb–H | 2.897 | 1 | 0.0206 | 0.0247 | 0.0315 | 0.0389 | 0.0509 | 0.0637 | 35% |
| Rb–H | 2.905 | 1 | 0.0199 | 0.0245 | 0.0323 | 0.0406 | 0.0538 | 0.0677 | 32% |
| Rb–H | 2.912 | 1 | 0.0211 | 0.0253 | 0.0329 | 0.0411 | 0.0544 | 0.0685 | 29% |
| Rb–H | 2.945 | 1 | 0.0321 | 0.0363 | 0.0444 | 0.0547 | 0.0728 | 0.0922 | 48% |
| Rb–H | 2.959 | 1 | 0.0218 | 0.0265 | 0.0343 | 0.0428 | 0.0565 | 0.0711 | 31% |
| Rb–H | 2.972 | 1 | 0.0317 | 0.0342 | 0.0402 | 0.0485 | 0.0635 | 0.0800 | 40% |
| Rb–H | 3.000 | 1 | 0.0207 | 0.0266 | 0.0361 | 0.0462 | 0.0620 | 0.0786 | 21% |
| Rb–H | 3.015 | 1 | 0.0230 | 0.0311 | 0.0433 | 0.0563 | 0.0767 | 0.0980 | 25% |
| Rb–H | 3.025 | 1 | 0.0279 | 0.0335 | 0.0434 | 0.0547 | 0.0736 | 0.0936 | 37% |
| Rb–H | 3.066 | 1 | 0.0355 | 0.0396 | 0.0486 | 0.0607 | 0.0816 | 0.1040 | 27% |
| Rb–H | 3.105 | 1 | 0.0311 | 0.0398 | 0.0545 | 0.0712 | 0.0981 | 0.1262 | 31% |
| Rb–H | 3.149 | 1 | 0.0315 | 0.0366 | 0.0459 | 0.0573 | 0.0767 | 0.0976 | 16% |
| Rb–H | 3.235 | 1 | 0.0247 | 0.0340 | 0.0483 | 0.0635 | 0.0873 | 0.1121 | 12% |
| H–Au | 1.623 | 1 | 0.0085 | 0.0085 | 0.0085 | 0.0085 | 0.0086 | 0.0087 | 85% |
| H–Au | 1.624 | 1 | 0.0085 | 0.0085 | 0.0085 | 0.0085 | 0.0085 | 0.0087 | 86% |
| H–Au | 1.625 | 1 | 0.0085 | 0.0085 | 0.0086 | 0.0086 | 0.0086 | 0.0088 | 85% |
| H–Au | 1.627 | 1 | 0.0086 | 0.0086 | 0.0086 | 0.0086 | 0.0087 | 0.0088 | 86% |
| H–Au | 1.641 | 1 | 0.0087 | 0.0087 | 0.0088 | 0.0088 | 0.0089 | 0.0091 | 85% |
| H–Au | 1.647 | 1 | 0.0089 | 0.0089 | 0.0089 | 0.0090 | 0.0090 | 0.0092 | 85% |
| H–Au | 1.647 | 1 | 0.0089 | 0.0089 | 0.0089 | 0.0090 | 0.0091 | 0.0093 | 85% |
| H–Au | 1.649 | 1 | 0.0089 | 0.0089 | 0.0089 | 0.0090 | 0.0091 | 0.0093 | 85% |
| Rb–Au | 3.354 | 1 | 0.0035 | 0.0069 | 0.0128 | 0.0189 | 0.0281 | 0.0374 | 61% |
| Rb–Au | 3.421 | 1 | 0.0033 | 0.0065 | 0.0120 | 0.0178 | 0.0265 | 0.0352 | 60% |
| Rb–Au | 3.474 | 1 | 0.0041 | 0.0094 | 0.0177 | 0.0263 | 0.0393 | 0.0523 | 47% |
| Rb–Au | 3.578 | 1 | 0.0041 | 0.0090 | 0.0170 | 0.0253 | 0.0377 | 0.0502 | 57% |
| Rb–Au | 3.579 | 1 | 0.0042 | 0.0097 | 0.0184 | 0.0273 | 0.0407 | 0.0542 | 52% |
| Rb–Au | 3.599 | 1 | 0.0037 | 0.0080 | 0.0150 | 0.0223 | 0.0332 | 0.0442 | 54% |
| Rb–Au | 3.601 | 1 | 0.0038 | 0.0083 | 0.0155 | 0.0230 | 0.0344 | 0.0457 | 53% |
| Rb–Au | 3.621 | 1 | 0.0047 | 0.0115 | 0.0221 | 0.0328 | 0.0490 | 0.0653 | 46% |
| Rb–Au | 3.649 | 1 | 0.0042 | 0.0098 | 0.0186 | 0.0276 | 0.0413 | 0.0549 | 49% |
| Rb–Au | 3.653 | 1 | 0.0052 | 0.0137 | 0.0264 | 0.0393 | 0.0588 | 0.0783 | 39% |
| Rb–Au | 3.679 | 1 | 0.0039 | 0.0087 | 0.0164 | 0.0243 | 0.0362 | 0.0482 | 51% |
| Rb–Au | 3.679 | 1 | 0.0040 | 0.0088 | 0.0166 | 0.0246 | 0.0368 | 0.0489 | 52% |
| Rb–Au | 3.719 | 1 | 0.0041 | 0.0095 | 0.0180 | 0.0268 | 0.0399 | 0.0532 | 44% |
| Rb–Au | 3.759 | 1 | 0.0047 | 0.0116 | 0.0222 | 0.0330 | 0.0493 | 0.0657 | 44% |
| Rb–Au | 3.759 | 1 | 0.0045 | 0.0107 | 0.0205 | 0.0304 | 0.0454 | 0.0605 | 45% |
| Rb–Au | 3.771 | 1 | 0.0045 | 0.0107 | 0.0205 | 0.0305 | 0.0455 | 0.0606 | 46% |

Where a shell is narrow, a measurement sees its thermal σ² and the static variance of its lengths added together. By kind, and split at any gap of over 0.2 Å, these are:

| Pair | Contacts in the primitive cell | Mean length (Å) | Static variance (Å²) | Thermal σ² at 20 K (Å²) | At 300 K | Range of lengths (Å) | Range of σ² at 300 K |
| --- | --- | --- | --- | --- | --- | --- | --- |
| Mg–H | 54 | 1.968 | 0.0033 | 0.0178 | 0.0200 | 1.870 to 2.121 | 0.0157 to 0.0337 |
| K–H | 4 | 2.600 | 0.0155 | 0.0248 | 0.0356 | 2.441 to 2.764 | 0.0243 to 0.0510 |
| Rb–H | 29 | 2.894 | 0.0183 | 0.0253 | 0.0444 | 2.694 to 3.235 | 0.0286 to 0.0712 |
| H–Au | 8 | 1.635 | 0.0001 | 0.0087 | 0.0087 | 1.623 to 1.649 | 0.0085 to 0.0090 |
| Rb–Au | 16 | 3.618 | 0.0135 | 0.0042 | 0.0269 | 3.354 to 3.771 | 0.0178 to 0.0393 |

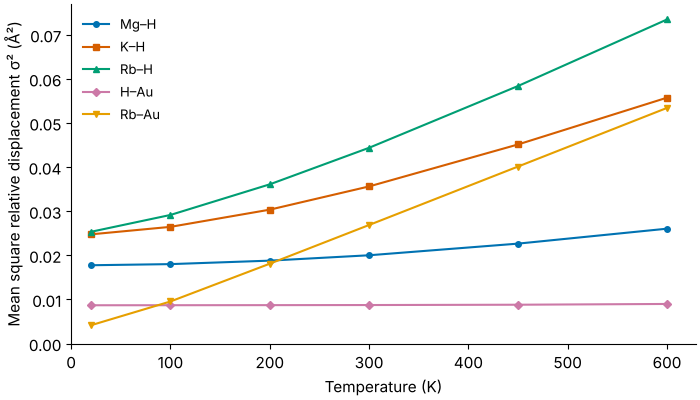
The mean σ² of each kind of near contact in S4. A stiff bond has a small value that rises slowly.

#### Pair distribution

Every pair within 13.5 Å adds a Gaussian of variance σ² at its distance. With ρᵢⱼ(r) the pairs of two elements per Å and per atom, each counted from both of its atoms, ρ the atoms per Å³ and w an element's weight, G(r) = Σ wᵢ·wⱼ·ρᵢⱼ(r)/(⟨w⟩²·r) − 4πr·ρ. Here ρ = 1/14.750. For X-rays w is taken as the atomic number. At 300 K, in 1/Å²:

| r (Å) | X-rays |
| --- | --- |
| 1.20 | −1.02 |
| 1.30 | −1.11 |
| 1.40 | −1.17 |
| 1.50 | −1.13 |
| 1.60 | −0.98 |
| 1.70 | −1.11 |
| 1.80 | −1.33 |
| 1.90 | −1.42 |
| 2.00 | −1.51 |
| 2.10 | −1.66 |
| 2.20 | −1.81 |
| 2.30 | −1.92 |
| 2.40 | −2.00 |
| 2.50 | −2.04 |
| 2.60 | −2.00 |
| 2.70 | −1.79 |
| 2.80 | −1.36 |
| 2.90 | −0.63 |
| 3.00 | 0.48 |
| 3.10 | 1.80 |
| 3.20 | 2.62 |
| 3.30 | 3.08 |
| 3.40 | 3.78 |
| 3.50 | 4.70 |
| 3.60 | 5.27 |
| 3.70 | 4.81 |
| 3.80 | 3.24 |
| 3.90 | 1.30 |
| 4.00 | −0.22 |
| 4.10 | −1.11 |
| 4.20 | −1.57 |
| 4.30 | −1.81 |
| 4.40 | −1.95 |
| 4.50 | −2.01 |
| 4.60 | −2.04 |
| 4.70 | −2.08 |
| 4.80 | −2.16 |
| 4.90 | −2.26 |
| 5.00 | −2.25 |
| 5.10 | −1.95 |
| 5.20 | −1.27 |
| 5.30 | −0.26 |
| 5.40 | 0.73 |
| 5.50 | 1.09 |
| 5.60 | 0.63 |
| 5.70 | −0.22 |
| 5.80 | −0.87 |
| 5.90 | −1.04 |
| 6.00 | −0.72 |
| 6.10 | −0.12 |
| 6.20 | 0.46 |
| 6.30 | 0.80 |
| 6.40 | 0.84 |
| 6.50 | 0.66 |
| 6.60 | 0.41 |
| 6.70 | 0.17 |
| 6.80 | 0.03 |
| 6.90 | 0.00 |
| 7.00 | 0.07 |
| 7.10 | 0.14 |
| 7.20 | 0.04 |
| 7.30 | −0.33 |
| 7.40 | −0.94 |
| 7.50 | −1.58 |
| 7.60 | −1.94 |
| 7.70 | −1.89 |
| 7.80 | −1.53 |
| 7.90 | −1.06 |
| 8.00 | −0.66 |

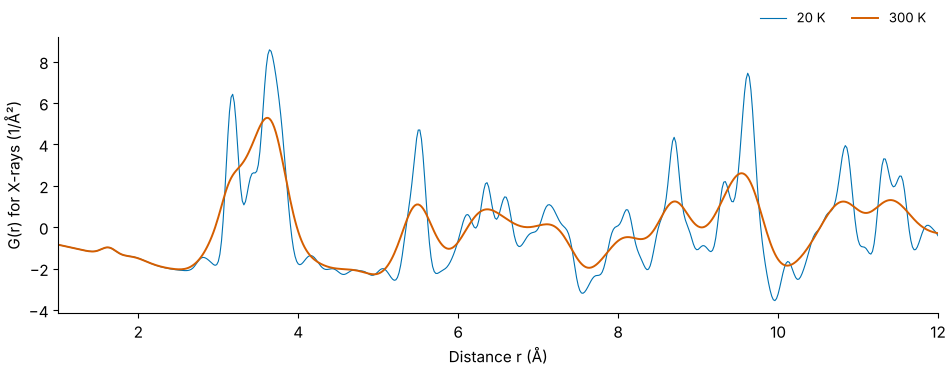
The reduced pair distribution function of S4 at 20 and 300 K, weighted for X-rays. The peaks' widths come from harmonic vibration alone, with no instrument's blur.

#### Kinetic energies and isotopes

An atom's kinetic energy K is half of its share of every mode's energy, and its mean force constant is its mass times its mean square angular frequency. K exceeds the classical 3kT/2 by an amount that, when hot, goes as the force constant over the mass, so among one element's sites the stiffest draws the heavy isotopes most. Modes too soft to count elsewhere are given their classical energy here. For a nominal isotope one unit heavier than the element's mean mass m, whether or not it has one, ln β = (K/kT − 3/2)/(m + 1), to first order in the mass. For the first site below at 300 K that is (98.448/25.852 − 1.5)/(1.01 + 1) = 1149.48×10⁻³. Between two phases at equilibrium the difference of their 1000 ln β is the vibrational part of the fractionation, per thousand. In the heaviest elements the nucleus's size matters more.

| Element | Atoms | Nearest neighbour (Å) | K at 20 K (meV) | K at 300 K | K at 600 K | Force constant (N/m) | 1000 ln β at 300 K | At 600 K |
| --- | --- | --- | --- | --- | --- | --- | --- | --- |
| H | 1 | 1.966 | 96.642 | 98.448 | 114.794 | 66 | 1149.48 | 358.67 |
| H | 1 | 1.979 | 84.613 | 88.126 | 108.063 | 54 | 950.63 | 293.84 |
| H | 1 | 1.895 | 84.821 | 88.825 | 108.690 | 55 | 964.09 | 299.88 |
| H | 1 | 2.018 | 89.124 | 91.511 | 109.833 | 57 | 1015.84 | 310.89 |
| H | 1 | 1.649 | 104.925 | 108.973 | 126.386 | 97 | 1352.22 | 470.32 |
| H | 1 | 1.873 | 92.358 | 95.141 | 113.021 | 63 | 1085.77 | 341.59 |
| H | 1 | 1.990 | 89.578 | 91.900 | 110.100 | 57 | 1023.34 | 313.46 |
| H | 1 | 1.625 | 103.679 | 107.776 | 125.988 | 98 | 1329.16 | 466.50 |
| H | 1 | 1.874 | 87.799 | 91.618 | 110.799 | 59 | 1017.89 | 320.19 |
| H | 1 | 1.870 | 87.428 | 91.502 | 110.844 | 60 | 1015.66 | 320.63 |
| H | 1 | 1.624 | 103.434 | 107.753 | 126.178 | 99 | 1328.73 | 468.32 |
| H | 1 | 1.994 | 90.195 | 92.489 | 110.525 | 58 | 1034.68 | 317.56 |
| H | 1 | 1.882 | 89.048 | 92.103 | 110.782 | 59 | 1027.24 | 320.03 |
| H | 1 | 1.623 | 102.587 | 106.992 | 125.569 | 97 | 1314.06 | 462.45 |
| H | 1 | 1.996 | 89.503 | 91.903 | 110.133 | 57 | 1023.39 | 313.78 |
| H | 1 | 1.884 | 87.454 | 91.285 | 110.561 | 59 | 1011.48 | 317.90 |
| H | 1 | 1.627 | 102.330 | 106.867 | 125.418 | 97 | 1311.66 | 461.00 |
| H | 1 | 1.976 | 95.281 | 97.173 | 113.862 | 64 | 1124.91 | 349.70 |
| H | 1 | 1.647 | 107.383 | 111.397 | 128.063 | 100 | 1398.93 | 486.48 |
| H | 1 | 1.647 | 103.346 | 107.409 | 125.286 | 95 | 1322.09 | 459.73 |
| H | 1 | 1.908 | 87.237 | 90.705 | 110.131 | 58 | 1000.32 | 313.76 |
| H | 1 | 1.944 | 93.857 | 96.177 | 113.551 | 64 | 1105.73 | 346.70 |
| H | 1 | 1.875 | 86.046 | 89.710 | 109.220 | 56 | 981.14 | 304.98 |
| H | 1 | 1.954 | 87.510 | 91.115 | 110.316 | 58 | 1008.22 | 315.55 |
| H | 1 | 1.947 | 91.395 | 94.399 | 112.661 | 63 | 1071.48 | 338.13 |
| H | 1 | 1.641 | 102.734 | 107.365 | 125.602 | 97 | 1321.25 | 462.78 |
| H | 1 | 1.936 | 91.699 | 94.703 | 112.892 | 63 | 1077.34 | 340.35 |
| Mg | 1 | 1.874 | 22.901 | 44.537 | 80.697 | 126 | 8.80 | 2.40 |
| Mg | 1 | 1.876 | 23.166 | 44.613 | 80.731 | 127 | 8.92 | 2.43 |
| Mg | 1 | 1.873 | 22.886 | 44.484 | 80.663 | 125 | 8.72 | 2.37 |
| Mg | 1 | 1.870 | 23.223 | 44.661 | 80.769 | 129 | 8.99 | 2.46 |
| Mg | 1 | 1.886 | 22.576 | 44.374 | 80.597 | 122 | 8.55 | 2.32 |
| Mg | 1 | 1.882 | 22.444 | 44.327 | 80.577 | 121 | 8.48 | 2.31 |
| Mg | 1 | 1.908 | 20.496 | 43.363 | 80.029 | 99 | 7.01 | 1.89 |
| Mg | 1 | 1.954 | 20.410 | 43.300 | 79.969 | 96 | 6.91 | 1.84 |
| Mg | 1 | 1.875 | 21.587 | 43.988 | 80.384 | 113 | 7.96 | 2.16 |
| K | 1 | 2.441 | 9.981 | 39.888 | 78.130 | 36 | 1.07 | 0.28 |
| Rb | 1 | 2.694 | 7.385 | 39.338 | 77.840 | 39 | 0.25 | 0.06 |
| Rb | 1 | 2.711 | 6.278 | 39.188 | 77.765 | 29 | 0.18 | 0.05 |
| Rb | 1 | 2.768 | 7.126 | 39.292 | 77.817 | 36 | 0.23 | 0.06 |
| Rb | 1 | 2.787 | 6.615 | 39.216 | 77.779 | 30 | 0.20 | 0.05 |
| Au | 1 | 1.623 | 5.900 | 39.559 | 78.052 | 182 | 0.15 | 0.05 |
| Au | 1 | 1.625 | 5.848 | 39.541 | 78.041 | 178 | 0.15 | 0.05 |
| Au | 1 | 1.627 | 5.647 | 39.537 | 78.042 | 179 | 0.15 | 0.05 |
| Au | 1 | 1.624 | 5.948 | 39.589 | 78.070 | 189 | 0.16 | 0.05 |

### Limits

As a test, six supercells were drawn from the harmonic phonons' own distribution of displacements, with zero-point motion. This is the rms force that the harmonic constants miss in them, as a share of the whole, at the first of 100, 300 and 600 K where it passes 40%. The test's supercell is smaller than the phonons', and has harmonic constants of its own. A large share need not shift an element's mean frequency much.

| T (K) | All atoms of S4 | H | Mg | K | Rb | Au |
| --- | --- | --- | --- | --- | --- | --- |
| 100 | 37% | 35% | 45% | 34% | 38% | 37% |
| 300 | 41% | 39% | 44% | 56% | 41% | 41% |

The motion is harmonic, so the peaks are symmetric. These values have no error bar of their own. In S4 41% of the rms force at 300 K isn't harmonic, so its values at that temperature and above are rough. For Mg in S4 45% of the rms force isn't harmonic at 100 K, so that element's motion is rough from there. No separate long-range electric term is added to the phonons, so the splitting of longitudinal from transverse optical modes is missing at Γ and rough near it. No G(r) is given for neutrons, since the mean scattering length that divides it is near zero or isn't tabulated. Hydrogen's ln β is rough, since it is first order in a mass that doubles.

## Optical properties of KRb4Mg9Au4H27 in polymorph S4

It is one ordered structure, in space group P1.

#### Set-up

The cell has 45 atoms, and these vectors in Å, which fix the axes x, y and z and all fractional coordinates: a₁ = (8.7283, -0.0055, -0.0057); a₂ = (-1.6584, 9.0617, 0.0258); a₃ = (-4.2729, -1.9761, 8.3206). The ground state is that of r²SCAN+rVV10 in VASP, at 600 eV on a 3×2×2 mesh, with 166 valence electrons.

```
       N       E                     dE             d eps       ncg     rms          rms(c)
DAV:   1    -0.408593646462E+03   -0.40859E+03   -0.71040E+00  2864   0.182E+01    0.594E+01
DAV:   2    -0.408628580731E+03   -0.34934E-01   -0.11060E+00  3824   0.489E+00    0.507E+01
DAV:   3    -0.420092567050E+03   -0.11464E+02   -0.46454E+01  3792   0.635E+00    0.362E+04
DAV:   4    -0.401943195345E+03    0.18149E+02   -0.10668E+03  2844   0.276E+01    0.457E+02
DAV:   5    -0.408295866139E+03   -0.63527E+01   -0.33286E+01  3668   0.104E+01    0.154E+02
DAV:   6    -0.408605476448E+03   -0.30961E+00   -0.32132E+00  3592   0.882E+00    0.899E+01
DAV:   7    -0.408639253273E+03   -0.33777E-01   -0.45394E-01  3688   0.211E+00    0.749E+01
DAV:   8    -0.408629917200E+03    0.93361E-02   -0.45201E-02  3768   0.109E+00    0.698E+01
DAV:   9    -0.408597265970E+03    0.32651E-01   -0.16945E-02  3520   0.618E-01    0.518E+01
DAV:  10    -0.408586502148E+03    0.10764E-01   -0.12772E-02  3744   0.286E-01    0.444E+01
DAV:  11    -0.408587353066E+03   -0.85092E-03   -0.11975E-03  3496   0.127E-01    0.442E+01
DAV:  12    -0.408583774827E+03    0.35782E-02   -0.55542E-03  3448   0.168E-01    0.378E+01
DAV:  13    -0.408585510935E+03   -0.17361E-02   -0.65537E-04  2888   0.110E-01    0.381E+01
DAV:  14    -0.408584284072E+03    0.12269E-02   -0.16706E-04  2184   0.733E-02    0.371E+01
DAV:  15    -0.408584849315E+03   -0.56524E-03   -0.90576E-05  2248   0.473E-02    0.372E+01
DAV:  16    -0.408584559478E+03    0.28984E-03   -0.21663E-05  1576   0.512E-02    0.370E+01
DAV:  17    -0.408584736855E+03   -0.17738E-03   -0.70736E-06  1368   0.237E-02    0.370E+01
DAV:  18    -0.408584452392E+03    0.28446E-03   -0.16944E-05  1480   0.672E-02    0.368E+01
DAV:  19    -0.408584467189E+03   -0.14798E-04   -0.33398E-05  1672   0.238E-02    0.361E+01
DAV:  20    -0.408584595352E+03   -0.12816E-03   -0.95502E-06  1312   0.654E-02    0.357E+01
DAV:  21    -0.408584363624E+03    0.23173E-03   -0.47170E-04  2728   0.174E-01    0.315E+01
DAV:  22    -0.408583268107E+03    0.10955E-02   -0.44516E-03  3192   0.124E-01    0.236E+01
DAV:  23    -0.408582521127E+03    0.74698E-03   -0.18134E-03  2848   0.154E-01    0.176E+01
DAV:  24    -0.408582102918E+03    0.41821E-03   -0.29422E-03  3368   0.123E-01    0.109E+01
DAV:  25    -0.408581940680E+03    0.16224E-03   -0.25551E-03  3240   0.116E-01    0.517E+00
DAV:  26    -0.408581902333E+03    0.38348E-04   -0.10494E-03  3112   0.808E-02    0.219E+00
DAV:  27    -0.408581929259E+03   -0.26926E-04   -0.42163E-04  1856   0.680E-02    0.110E+00
DAV:  28    -0.408581943336E+03   -0.14077E-04   -0.31296E-04  1848   0.549E-02    0.153E-01
DAV:  29    -0.408581946656E+03   -0.33204E-05   -0.91194E-05  1576   0.465E-02
   1 F= -.40858195E+03 E0= -.40858195E+03  d E =-.976760E-19
```

Its density was then held while many empty bands were found on other meshes. ε₂ is the sum of the squared dipoles of all the vertical transitions at each energy, integrated by tetrahedra, and ε₁ follows from it by the Kramers–Kronig relation. This treats electrons and holes as independent, so it has no excitons, no local fields and no transitions that need a phonon. These are the optical run's main settings.

```
ENCUT = 600
NBANDS = 274
ISMEAR = -5
SIGMA = 0.03
METAGGA = R2SCAN
LUSE_VDW = True
BPARAM = 11.95
CPARAM = 0.0093
ICHARG = 11
LOPTICS = True
OMEGAMAX = 120
NEDOS = 12001
CSHIFT = 1e-06
```

#### Convergence

On the 3×2×3 mesh VASP's real part begins with the static tensor:

```
  frequency dependent      REAL DIELECTRIC FUNCTION (independent particle, no local field effects) density-density
     E(ev)        X           Y           Z          XY          YZ          ZX
    0.000000    3.954708    3.786666    3.664068    0.060132   -0.138219   -0.063927
```

On the 4×3×4 mesh VASP's real part begins with the static tensor:

```
  frequency dependent      REAL DIELECTRIC FUNCTION (independent particle, no local field effects) density-density
     E(ev)        X           Y           Z          XY          YZ          ZX
    0.000000    3.956288    3.786591    3.666115    0.060412   -0.138789   -0.064038
```

| Mesh | Distinct points | Bands | Complete to (eV) | Least direct gap (eV) | ε₁(0) along x | Along y | Along z | Mean |
| --- | --- | --- | --- | --- | --- | --- | --- | --- |
| 3×2×3 | 10 | 288 | 24.76 | 2.763 | 3.955 | 3.787 | 3.664 | 3.802 |
| 4×3×4 | 26 | 288 | 24.6 | 2.763 | 3.956 | 3.787 | 3.666 | 3.803 |

A run is complete up to its top band's lowest level, measured from the valence top. VASP rounds the number of bands up to suit its processors, so two meshes can have unlike numbers. The finer mesh is the one used from here on. As a check, the static limit was also summed directly from the dipoles at the mesh's points, as ε = 1 + (8π e²/V) Σ w r²/ΔE, where r² is the squared dipole as a mean over x, y and z, with e² = 14.400 eV Å, V = 658.24 Å³ and w each point's weight with its spins. That gives 3.806, against 3.803 from VASP. Up to 22 eV, where both runs are complete, this sum is 3.737 on the coarser mesh and 3.735 on the finer. The table shows how this sum and the oscillator strengths build up with the transitions' energy.

| Up to (eV) | ε₁(0) so far | Electrons' worth of strength |
| --- | --- | --- |
| 3 | 1.030 | 0.12 |
| 4 | 1.324 | 1.98 |
| 5 | 1.742 | 5.90 |
| 6 | 2.140 | 11.81 |
| 7 | 2.628 | 21.61 |
| 8 | 2.939 | 29.89 |
| 9 | 3.123 | 36.19 |
| 10 | 3.251 | 41.67 |
| 12 | 3.407 | 50.53 |
| 14 | 3.495 | 57.62 |
| 16 | 3.563 | 64.84 |
| 18 | 3.622 | 73.05 |
| 20 | 3.684 | 83.62 |
| 22 | 3.735 | 94.33 |
| 24 | 3.767 | 102.37 |
| 26 | 3.786 | 108.09 |
| 28 | 3.796 | 111.52 |
| 30 | 3.800 | 112.96 |
| all | 3.806 | 119.05 |

A complete set of bands would give about the cell's 166 electrons, so 47 are missing, all in transitions above 24.6 eV. One electron's strength at the energy ΔE adds (4π e² ħ²/mV)/ΔE² = 2.09 eV²/ΔE² to the static permittivity. So the permittivity here is too low, by at most 47 × 2.09/24.6² = 0.16, and by less as far as those transitions lie higher.

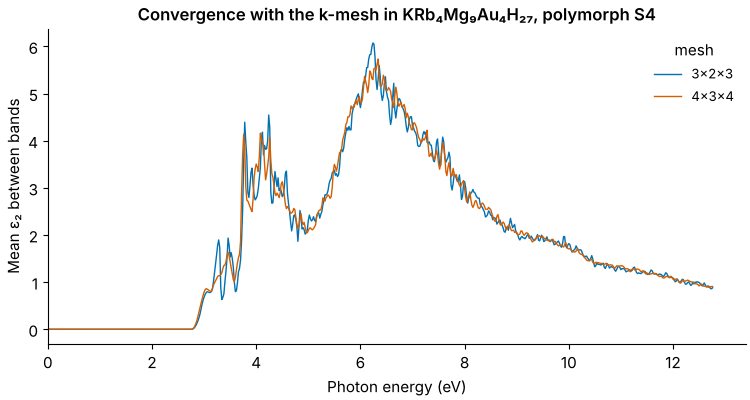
The mean ε₂ of transitions between bands on each k-mesh, as calculated, with no shift and no further smoothing.

#### The gap

The band edges were sought on the finer mesh and in a further run at the held density, at Γ and at the band edges' own points. These are VASP's levels in eV round the gap, where the edges and the least direct gap lie.

```
 k-point     1 :       0.0000    0.0000    0.0000
  band No.  band energies     occupation
     82      -0.3456      2.00000
     83       0.1610      2.00000
     84       2.9235      0.00000
     85       3.3078      0.00000
```

So r²SCAN+rVV10 has the valence top at Γ and the conduction bottom at Γ, and its gap is 2.9235 − 0.1610 = 2.763 eV. The least direct gap is 2.763 eV, at Γ.

A semilocal functional tends to make gaps too narrow, so the levels were calculated again in the hybrid HSE06. A gap needs fewer k-points than a spectrum does. It was run at 500 eV on a 2×2×2 mesh, with the band edges' own points added at no weight where the mesh lacks them. r²SCAN was run first with the same settings and no rVV10, to give the starting orbitals and a gap to compare with.

```
 k-point     1 :       0.0000    0.0000    0.0000
  band No.  band energies     occupation
     82      -0.3304      2.00000
     83       0.1733      2.00000
     84       2.9831      0.00000
     85       3.3701      0.00000
```

Its gap is 2.9831 − 0.1733 = 2.810 eV, and its least direct gap among these few points 2.810 eV. The hybrid then took these settings and cycles.

```
ENCUT = 500
NBANDS = 100
GGA = PE
LHFCALC = True
HFSCREEN = 0.20787
PRECFOCK = Fast
```

```
       N       E                     dE             d eps       ncg     rms          rms(c)
DAV:   1    -0.148807150085E+03   -0.14881E+03   -0.31739E+00  2344   0.171E+01    0.883E+00
DAV:   2    -0.148853661190E+03   -0.46511E-01   -0.31019E-01  2692   0.253E+00    0.110E+01
DAV:   3    -0.148852226352E+03    0.14348E-02   -0.22982E-02  2552   0.102E+00    0.779E+00
DAV:   4    -0.148849302520E+03    0.29238E-02   -0.98182E-03  2324   0.560E-01    0.593E+00
DAV:   5    -0.148848162155E+03    0.11404E-02   -0.35143E-03  1624   0.378E-01    0.435E+00
DAV:   6    -0.148847692826E+03    0.46933E-03   -0.20881E-03  1404   0.296E-01    0.324E+00
DAV:   7    -0.148847475741E+03    0.21709E-03   -0.72070E-04  1032   0.283E-01
   1 F= -.14884748E+03 E0= -.14884748E+03  d E =-.831485E-45
```

These are its levels at every point that was run.

```
 k-point     1 :       0.0000    0.0000    0.0000
  band No.  band energies     occupation
     82      -0.7619      2.00000
     83      -0.1308      2.00000
     84       3.0811      0.00000
     85       3.4761      0.00000
 k-point     2 :       0.5000    0.0000    0.0000
  band No.  band energies     occupation
     82      -0.6421      2.00000
     83      -0.2456      2.00000
     84       3.7973      0.00000
     85       3.8483      0.00000
 k-point     3 :       0.0000    0.5000    0.0000
  band No.  band energies     occupation
     82      -0.8215      2.00000
     83      -0.2414      2.00000
     84       3.1627      0.00000
     85       3.3282      0.00000
 k-point     4 :       0.5000    0.5000    0.0000
  band No.  band energies     occupation
     82      -0.6929      2.00000
     83      -0.3370      2.00000
     84       3.3502      0.00000
     85       3.7232      0.00000
 k-point     5 :       0.0000    0.0000    0.5000
  band No.  band energies     occupation
     82      -0.8286      2.00000
     83      -0.2172      2.00000
     84       3.2140      0.00000
     85       3.4540      0.00000
 k-point     6 :       0.5000    0.0000    0.5000
  band No.  band energies     occupation
     82      -0.5896      2.00000
     83      -0.3220      2.00000
     84       3.6744      0.00000
     85       3.8041      0.00000
 k-point     7 :       0.0000    0.5000    0.5000
  band No.  band energies     occupation
     82      -0.7285      2.00000
     83      -0.3567      2.00000
     84       3.2116      0.00000
     85       3.5811      0.00000
 k-point     8 :       0.5000    0.5000    0.5000
  band No.  band energies     occupation
     82      -0.6107      2.00000
     83      -0.4095      2.00000
     84       3.6020      0.00000
     85       3.7941      0.00000
```

The valence top lies at Γ and the conduction bottom at Γ, so the gap is 3.0811 − (-0.1308) = 3.212 eV. Among these points the least direct gap is 3.212 eV, at Γ. At the same settings the hybrid thus changes the gap by +0.402 eV. Those settings, with no rVV10, a lower cutoff and fewer points, take the gap from r²SCAN+rVV10's 2.763 to 2.810 eV, which no error bar here covers. Against the gap of the spectrum's own bands, HSE06's lies 3.2119 − 2.7625 = 0.4494 eV higher. Moving all their empty levels up by that puts their least direct gap at 2.763 + 0.449 = 3.21 eV.

For an error bar both were run again on a 2×1×1 mesh. First r²SCAN, then HSE06:

```
 k-point     1 :       0.0000    0.0000    0.0000
  band No.  band energies     occupation
     82      -0.3363      2.00000
     83       0.1744      2.00000
     84       2.9857      0.00000
     85       3.3711      0.00000
```

```
 k-point     1 :       0.0000    0.0000    0.0000
  band No.  band energies     occupation
     82      -0.7756      2.00000
     83      -0.1464      2.00000
     84       3.0897      0.00000
     85       3.4803      0.00000
```

Here the gaps are 2.9857 − 0.1744 = 2.811 eV and 3.0897 − (-0.1464) = 3.236 eV, so the hybrid's change is +0.425 eV. HSE06's gaps on the two meshes differ by |3.2119 − 3.2361| = 0.0242 eV.

Heavy atoms' orbitals make up part of the band edges, so r²SCAN was also run with spinors and spin–orbit coupling, self-consistently on a 2×2×2 mesh with the band edges' own points added. These are the edges without the coupling, and then with it, where each level holds one electron.

```
 k-point     1 :       0.0000    0.0000    0.0000
  band No.  band energies     occupation
     82      -0.6340      2.00000
     83      -0.1271      2.00000
     84       2.6799      0.00000
     85       3.0667      0.00000
```

```
 k-point     1 :       0.0000    0.0000    0.0000
  band No.  band energies     occupation
    163      -0.6140      1.00000
    164      -0.6140      1.00000
    165      -0.0904      1.00000
    166      -0.0904      1.00000
    167       2.6669      0.00000
    168       2.6669      0.00000
    169       3.0563      0.00000
    170       3.0563      0.00000
```

The gap goes from 2.6799 − (-0.1271) = 2.807 eV to 2.6669 − (-0.0904) = 2.757 eV, a change of -0.050 eV. Added to HSE06's gap, that gives 3.16 eV. The spectrum below leaves the coupling out.

#### Which transitions are allowed

A transition's oscillator strength along an axis is f = ΔE |r|² / (ħ²/2m), with r the dipole between its two states, read from VASP's file WAVEDER. It is added up over degenerate levels, for one spin. ħ²/2m is 3.810 eV Å². Here and below, physical constants are CODATA's. V1 is the highest filled band and C1 the lowest empty one. Here a transition counts as allowed if f reaches 0.05 along some axis, as forbidden if it stays under 0.001, and as weak in between. These are the lowest at the points of the further run, among those from at most the 11 highest filled bands to at most the 7 lowest empty ones, with r²SCAN+rVV10's own energies.

At Γ:

| ΔE (eV) | From | To | r² along x, y, z (Å²) | f along x | f along y | f along z | Kind |
| --- | --- | --- | --- | --- | --- | --- | --- |
| 2.763 | V1 (Au d 46%, H s 24% and Au s 22%) | C1 (Au p 44% and Rb s 18%) | 1.3881, 0.1742, 0.0300 | 1.0065 | 0.1263 | 0.0217 | allowed |
| 3.147 | V1 (Au d 46%, H s 24% and Au s 22%) | C2 (Au p 40%, Rb s 14% and K s 12%) | 0.0296, 0.0017, 0.0027 | 0.0245 | 0.0014 | 0.0022 | weak |
| 3.269 | V2 (H s 63% and Au d 18%) | C1 (Au p 44% and Rb s 18%) | 0.0083, 0.1307, 0.0194 | 0.0072 | 0.1121 | 0.0167 | allowed |
| 3.562 | V1 (Au d 46%, H s 24% and Au s 22%) | C3 (Au d 24%, Rb s 14%, Rb d 10% and Au s 10%) | 0.0085, 0.0977, 0.0537 | 0.0079 | 0.0914 | 0.0502 | allowed |
| 3.605 | V3 (H s 68% and Au d 14%) | C1 (Au p 44% and Rb s 18%) | 0.0667, 0.1605, 0.0754 | 0.0631 | 0.1519 | 0.0714 | allowed |
| 3.653 | V2 (H s 63% and Au d 18%) | C2 (Au p 40%, Rb s 14% and K s 12%) | 0.0248, 0.0026, 0.0254 | 0.0237 | 0.0025 | 0.0244 | weak |
| 3.709 | V4 (H s 75%) | C1 (Au p 44% and Rb s 18%) | 0.0850, 0.0086, 0.0002 | 0.0828 | 0.0083 | 0.0002 | allowed |
| 3.798 | V5 (H s 66% and Au d 18%) | C1 (Au p 44% and Rb s 18%) | 0.1514, 0.0507, 0.0311 | 0.1509 | 0.0505 | 0.0310 | allowed |
| 3.858 | V1 (Au d 46%, H s 24% and Au s 22%) | C4 (Au p 39%, Rb d 14%, Mg s 12% and H s 10%) | 0.2376, 0.2558, 0.3376 | 0.2406 | 0.2591 | 0.3419 | allowed |
| 3.872 | V6 (Au d 56%, H s 23% and Au s 12%) | C1 (Au p 44% and Rb s 18%) | 0.1566, 0.0351, 0.0155 | 0.1592 | 0.0356 | 0.0158 | allowed |
| 3.989 | V3 (H s 68% and Au d 14%) | C2 (Au p 40%, Rb s 14% and K s 12%) | 0.0798, 0.0002, 0.0006 | 0.0836 | 0.0002 | 0.0007 | allowed |
| 4.019 | V7 (H s 68% and Au d 14%) | C1 (Au p 44% and Rb s 18%) | 0.0017, 0.0703, 0.0129 | 0.0018 | 0.0741 | 0.0137 | allowed |

The lowest transition, at Γ, goes from Au d 46%, H s 24% and Au s 22% to Au p 44% and Rb s 18%. It is allowed, with f = 1.006 along x.

#### The spectrum

These are rows of VASP's imaginary part, every 0.1 eV and then every 0.5, on the 4×3×4 mesh, from just under the gap, before any shift.

```
  frequency dependent IMAGINARY DIELECTRIC FUNCTION (independent particle, no local field effects) density-density
     E(ev)      X         Y         Z        XY        YZ        ZX
    2.500000    0.000000    0.000000    0.000000    0.000000    0.000000    0.000000
    2.600000    0.000000    0.000000    0.000000    0.000000    0.000000    0.000000
    2.700000    0.000000    0.000000    0.000000    0.000000    0.000000    0.000000
    2.800000    0.065365    0.011697    0.003299    0.025686   -0.005740   -0.012955
    2.900000    0.874630    0.160896    0.050558    0.338780   -0.082129   -0.184327
    3.000000    1.782527    0.450000    0.136048    0.744388   -0.219052   -0.411563
    3.100000    1.603210    0.653436    0.206342    0.740544   -0.321502   -0.413472
    3.200000    1.398736    1.197182    0.366859    0.766221   -0.595780   -0.420490
    3.300000    1.564334    1.422898    0.414494    0.709304   -0.685647   -0.419331
    3.400000    2.154509    1.408413    0.483715    0.216503   -0.645783   -0.413923
    3.500000    2.702751    0.981864    0.585266    0.169190   -0.597569   -0.497189
    3.600000    1.669755    0.985689    0.626611    0.021599   -0.671193   -0.207508
    3.700000    2.791224    1.696227    1.014375   -0.503701   -1.031182   -0.135021
    3.800000    5.036345    2.400999    1.485724   -0.206213   -1.551802   -0.473937
    3.900000    3.224576    2.695544    1.676030    0.829746   -1.873462   -0.958432
    4.000000    4.023209    3.974684    2.580593    1.083060   -2.820577   -1.191266
    4.100000    5.482386    4.042631    2.571831    0.578673   -2.763222   -0.653298
    4.200000    5.030254    3.064886    1.769846    0.069354   -1.954604   -0.028066
    4.300000    5.121803    3.091545    1.660179   -0.114365   -1.881747    0.188744
    4.400000    3.968940    2.949737    1.729980   -0.144823   -1.623595    0.139557
    4.500000    4.181422    3.235429    2.001500    0.176472   -1.643393    0.024337
    4.600000    3.391147    2.726405    1.744851   -0.082111   -1.152522    0.240576
    4.700000    2.893833    2.751008    1.807238   -0.153871   -0.982884    0.256830
    4.800000    2.241770    2.304326    1.809901   -0.171053   -0.561527    0.232189
    4.900000    2.383499    2.336412    1.896096   -0.096564   -0.529289    0.256413
    5.000000    2.257051    2.231023    1.735480   -0.124187   -0.337722    0.202115
    5.100000    2.194115    2.286242    1.920153   -0.138987   -0.305419    0.217789
    5.200000    2.592885    2.662250    2.258227   -0.388017   -0.351628    0.232846
    5.300000    2.579451    2.911283    2.784963   -0.518492   -0.168331    0.317019
    5.400000    2.467812    2.860953    3.153454   -0.444745   -0.338972    0.333283
    5.500000    3.268352    3.099839    4.150891   -0.310081   -0.083653    0.336123
    5.600000    3.902156    3.235554    4.144517   -0.365156    0.006922    0.264767
    5.700000    4.096091    3.504222    4.887471   -0.197053    0.273053    0.003509
    5.800000    4.033252    4.120632    5.513730   -0.094137    0.725647    0.050538
    5.900000    3.738100    4.560833    6.185155   -0.167287    1.391060    0.064384
    6.000000    3.376693    4.605424    6.338515    0.001255    1.657115    0.100362
    6.100000    4.339758    4.896231    6.580445   -0.108230    1.421694    0.095959
    6.200000    4.560183    4.928773    6.807551   -0.178100    1.414394    0.063627
    6.300000    4.293151    5.291111    6.859147   -0.127939    1.624187   -0.180691
    6.400000    4.337664    4.854676    6.287600   -0.237586    1.110314    0.026347
    6.500000    4.512086    4.627118    5.992413   -0.232392    1.219718   -0.045892
    6.600000    4.523121    4.728441    5.360107   -0.079321    1.359079   -0.083840
    6.700000    4.650269    4.839147    5.546702   -0.053550    1.321757   -0.164561
    6.800000    4.435335    4.421487    5.231055    0.002282    1.248221   -0.048390
    6.900000    4.205644    4.390942    5.248189   -0.211528    1.356952    0.018450
    7.000000    3.862413    4.040756    4.783412   -0.197066    1.036874    0.205309
    7.100000    3.908110    3.950967    4.557906   -0.149129    0.909220    0.120987
    7.200000    3.809960    4.017291    4.362555   -0.029495    0.820254    0.090073
    7.300000    3.598412    4.029770    4.030316   -0.010366    1.127691    0.102250
    7.400000    3.418333    3.839357    3.664377   -0.020541    0.962519    0.262489
    7.500000    3.115946    3.735188    3.673311   -0.062727    0.799026    0.160786
    7.600000    3.338163    4.191597    4.007024   -0.044530    0.940446    0.055350
    7.700000    3.202456    3.913211    3.581611   -0.061954    0.828767    0.102625
    7.800000    2.830812    3.503744    3.411084   -0.024236    0.726473   -0.014128
    7.900000    2.435399    3.279651    3.432182    0.166164    0.810129    0.054801
    8.000000    2.392742    3.279240    3.284842    0.085881    0.780300    0.055717
    8.100000    2.341420    3.418837    3.144576    0.077148    0.813209    0.039767
    8.200000    2.239972    3.163300    2.763331    0.092909    0.630377    0.035695
    8.300000    1.965524    3.026848    2.735388    0.084305    0.574040   -0.042220
    8.400000    1.964815    3.125687    2.506907    0.083727    0.497646   -0.022508
    8.500000    2.058951    3.048968    2.568912    0.090608    0.460976    0.077368
    8.600000    2.028227    2.552121    2.285009    0.094237    0.418564    0.060341
    8.700000    1.929828    2.538979    2.192842    0.082453    0.425134    0.040071
    8.800000    1.830076    2.465585    2.036832   -0.031552    0.388456    0.033214
    8.900000    1.783212    2.408386    2.067714    0.058875    0.291616    0.000130
    9.000000    1.888294    2.249843    2.034910    0.084380    0.270777    0.003904
    9.100000    2.072097    2.188406    1.987109    0.091956    0.276655    0.042436
    9.200000    2.018728    2.093914    1.993137    0.149157    0.268272    0.035505
    9.300000    1.829058    1.885821    1.833120    0.116578    0.214091   -0.013617
    9.400000    1.869997    2.069780    2.021278    0.093960    0.217734   -0.025178
    9.500000    1.927918    2.047525    1.951186    0.053268    0.215764   -0.042425
    9.600000    1.875023    1.945587    1.893518    0.069950    0.143238    0.074074
    9.700000    1.830094    1.966719    1.946169    0.101499    0.104076    0.033376
    9.800000    1.591205    1.867631    1.853308    0.066833    0.102881    0.039735
    9.900000    1.610667    1.819742    1.792657    0.112550    0.060668   -0.011731
   10.000000    1.615887    1.705257    1.768052    0.055786    0.059966   -0.019995
   10.100000    1.576009    1.632835    1.723362    0.001068    0.025845    0.016657
   10.200000    1.491399    1.652503    1.682143   -0.043125    0.020702    0.040562
   10.300000    1.401541    1.518616    1.624247   -0.029941    0.022542    0.031386
   10.400000    1.377385    1.416841    1.583068   -0.037736    0.034174    0.071379
   10.500000    1.329013    1.395940    1.485688   -0.023436    0.085340    0.015982
   10.600000    1.318624    1.402095    1.492104   -0.012371    0.064080    0.015961
   10.700000    1.294294    1.319806    1.530764   -0.023556    0.060265    0.002890
   10.800000    1.342514    1.297039    1.484740   -0.052374    0.083133    0.053131
   10.900000    1.307210    1.208379    1.438080   -0.021352    0.008326    0.008189
   11.000000    1.342647    1.238727    1.455214   -0.033793    0.043450    0.015899
   11.100000    1.234712    1.283171    1.344726   -0.044844    0.077059    0.006772
   11.200000    1.185790    1.241692    1.319984   -0.017448    0.062859   -0.002465
   11.300000    1.263999    1.275365    1.342101   -0.007013    0.011434   -0.033262
   11.400000    1.204087    1.153817    1.325590   -0.022777   -0.002818   -0.037521
   11.500000    1.124785    1.148447    1.300904   -0.032533    0.052206    0.003444
   11.600000    1.124087    1.166442    1.255543   -0.027561    0.018073    0.022801
   11.700000    1.090084    1.138348    1.235484   -0.011859    0.030868    0.007927
   11.800000    1.068831    1.052359    1.153665   -0.044388    0.041324    0.008463
   11.900000    1.056589    1.061546    1.225911   -0.003505   -0.005015   -0.007918
   12.000000    1.093561    1.005912    1.100059    0.016743   -0.003094    0.038245
   12.100000    1.027560    1.018866    1.092472   -0.018700   -0.026152    0.029405
   12.200000    1.035581    0.977405    1.046235   -0.004669   -0.017228   -0.003120
   12.300000    1.049565    1.038512    1.010264    0.000792    0.008952   -0.007325
   12.400000    1.021701    0.973461    1.003827   -0.007882    0.037067    0.007886
   12.500000    0.927683    0.902779    0.908771    0.015806    0.016818   -0.015962
   12.600000    0.902807    0.895487    0.938449    0.030395   -0.006580    0.012827
   12.700000    0.845547    0.858300    0.958548   -0.002877   -0.013685    0.025204
   13.000000    0.871251    0.835341    0.906582   -0.005087   -0.025091   -0.004807
   13.500000    0.885131    0.812278    0.893733   -0.016960   -0.003369    0.007504
   14.000000    0.912142    0.767239    0.786576    0.004009   -0.055765    0.012355
   14.500000    0.873205    0.765480    0.803936    0.013160   -0.033064   -0.018953
   15.000000    0.837981    0.798755    0.786152    0.031936   -0.088224   -0.011812
   15.500000    0.771421    0.835978    0.805298    0.015641   -0.077914   -0.019420
   16.000000    0.675541    0.704567    0.664166   -0.003293   -0.016410   -0.006408
   16.500000    0.812023    0.917368    0.820907    0.047590    0.025306    0.037173
   17.000000    0.792364    0.918388    0.759573    0.001835    0.053536    0.041282
   17.500000    0.806194    0.850137    0.748713   -0.007777   -0.002258   -0.023512
   18.000000    0.895184    0.841726    0.823528    0.014111   -0.029747   -0.016907
   18.500000    0.956412    0.825395    0.798851    0.002932   -0.071918   -0.033489
   19.000000    0.928242    0.815915    0.819565    0.012476   -0.042892   -0.035200
   19.500000    1.010912    0.868712    0.908634    0.012926   -0.068426   -0.021679
   20.000000    1.023299    0.863414    0.962652    0.001797   -0.080564    0.022027
   20.500000    0.967160    0.840914    0.961178   -0.017299   -0.033636   -0.005148
   21.000000    0.942208    0.816110    0.921214    0.008523    0.004641   -0.010770
   21.500000    0.819621    0.777946    0.784131   -0.026288    0.047367   -0.014498
   22.000000    0.695615    0.659427    0.645823   -0.024582   -0.012667    0.010328
   22.500000    0.651405    0.634347    0.635171   -0.007629   -0.038410    0.018204
   23.000000    0.585102    0.586827    0.545901    0.001961   -0.004959   -0.013343
   23.500000    0.542231    0.573398    0.496641   -0.002185    0.006593    0.003033
   24.000000    0.448024    0.496694    0.455368   -0.004375   -0.000293    0.005476
   24.500000    0.388675    0.432861    0.385337    0.010217   -0.013408    0.002575
```

Every transition under 30 eV was moved up by the 0.449 eV that brings the gap to HSE06's, with its dipole kept, and ε₁ was found again. That takes the mean static permittivity from 3.80 to 3.62, with principal values from 3.43 to 3.79.

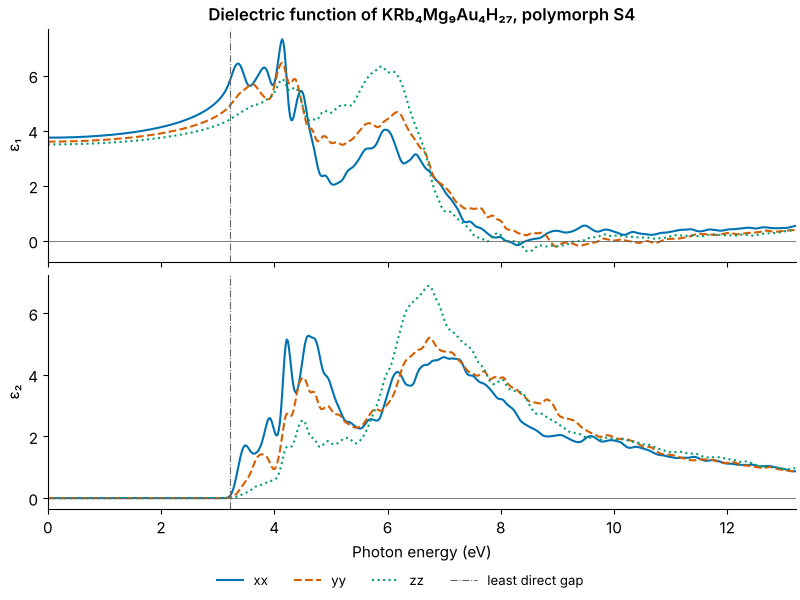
The real (top) and imaginary (bottom) diagonal parts of the dielectric tensor from independent transitions in r²SCAN+rVV10, moved up by 0.45 eV to HSE06's gap, smoothed by 0.05 eV.

The table gives the tensor that results, in the axes above, each value as a mean over 0.02 eV. The complex index is n + ik = √ε, the absorption coefficient is α = 4πk/λ, and the reflectance face on is |(√ε − 1)/(√ε + 1)|². In the table n, k and α are those of the mean of the tensor's diagonal, and R is the mean over its three principal polarisations.

| Energy (eV) | ε₁ xx | ε₁ yy | ε₁ zz | ε₁ xy | ε₁ xz | ε₁ yz | ε₂ xx | ε₂ yy | ε₂ zz | ε₂ xy | ε₂ xz | ε₂ yz | n | k | α (1/µm) | R (%) |
| --- | --- | --- | --- | --- | --- | --- | --- | --- | --- | --- | --- | --- | --- | --- | --- | --- |
| 0.0 | 3.75 | 3.60 | 3.50 | 0.05 | -0.05 | -0.11 | 0.00 | 0.00 | 0.00 | 0.00 | 0.00 | 0.00 | 1.902 | 0.000 | 0.00 | 9.7 |
| 0.5 | 3.77 | 3.62 | 3.52 | 0.05 | -0.06 | -0.12 | 0.00 | 0.00 | 0.00 | 0.00 | 0.00 | 0.00 | 1.906 | 0.000 | 0.00 | 9.7 |
| 1.0 | 3.83 | 3.67 | 3.56 | 0.06 | -0.06 | -0.13 | 0.00 | 0.00 | 0.00 | 0.00 | 0.00 | 0.00 | 1.920 | 0.000 | 0.00 | 9.9 |
| 1.5 | 3.94 | 3.76 | 3.63 | 0.07 | -0.07 | -0.15 | 0.00 | 0.00 | 0.00 | 0.00 | 0.00 | 0.00 | 1.943 | 0.000 | 0.00 | 10.3 |
| 2.0 | 4.13 | 3.90 | 3.74 | 0.08 | -0.08 | -0.19 | 0.00 | 0.00 | 0.00 | 0.00 | 0.00 | 0.00 | 1.981 | 0.000 | 0.00 | 10.8 |
| 2.3 | 4.29 | 4.03 | 3.84 | 0.10 | -0.10 | -0.22 | 0.00 | 0.00 | 0.00 | 0.00 | 0.00 | 0.00 | 2.013 | 0.000 | 0.00 | 11.3 |
| 2.4 | 4.36 | 4.08 | 3.88 | 0.11 | -0.11 | -0.24 | 0.00 | 0.00 | 0.00 | 0.00 | 0.00 | 0.00 | 2.026 | 0.000 | 0.00 | 11.5 |
| 2.5 | 4.44 | 4.13 | 3.92 | 0.12 | -0.11 | -0.26 | 0.00 | 0.00 | 0.00 | 0.00 | 0.00 | 0.00 | 2.041 | 0.000 | 0.00 | 11.7 |
| 2.6 | 4.53 | 4.20 | 3.96 | 0.13 | -0.12 | -0.28 | 0.00 | 0.00 | 0.00 | 0.00 | 0.00 | 0.00 | 2.057 | 0.000 | 0.00 | 11.9 |
| 2.7 | 4.63 | 4.27 | 4.01 | 0.14 | -0.14 | -0.30 | 0.00 | 0.00 | 0.00 | 0.00 | 0.00 | 0.00 | 2.075 | 0.000 | 0.00 | 12.2 |
| 2.8 | 4.75 | 4.35 | 4.07 | 0.16 | -0.15 | -0.33 | 0.00 | 0.00 | 0.00 | 0.00 | 0.00 | 0.00 | 2.095 | 0.000 | 0.00 | 12.5 |
| 2.9 | 4.89 | 4.44 | 4.13 | 0.19 | -0.17 | -0.36 | 0.00 | 0.00 | 0.00 | 0.00 | 0.00 | 0.00 | 2.119 | 0.000 | 0.00 | 12.8 |
| 3.0 | 5.07 | 4.55 | 4.20 | 0.22 | -0.20 | -0.41 | 0.00 | 0.00 | 0.00 | 0.00 | 0.00 | 0.00 | 2.147 | 0.000 | 0.00 | 13.2 |
| 3.1 | 5.31 | 4.68 | 4.28 | 0.27 | -0.23 | -0.46 | 0.00 | 0.00 | 0.00 | 0.00 | 0.00 | 0.00 | 2.181 | 0.000 | 0.00 | 13.7 |
| 3.2 | 5.68 | 4.86 | 4.39 | 0.38 | -0.30 | -0.54 | 0.00 | 0.00 | 0.00 | 0.00 | 0.00 | 0.00 | 2.231 | 0.000 | 0.00 | 14.4 |
| 3.3 | 6.38 | 5.14 | 4.52 | 0.60 | -0.43 | -0.66 | 0.37 | 0.07 | 0.02 | 0.14 | -0.07 | -0.03 | 2.313 | 0.033 | 1.09 | 15.5 |
| 3.4 | 6.47 | 5.40 | 4.66 | 0.61 | -0.46 | -0.77 | 1.38 | 0.30 | 0.09 | 0.56 | -0.31 | -0.15 | 2.351 | 0.126 | 4.33 | 16.2 |
| 3.5 | 5.71 | 5.52 | 4.77 | 0.23 | -0.27 | -0.82 | 1.84 | 0.56 | 0.17 | 0.78 | -0.43 | -0.27 | 2.316 | 0.185 | 6.55 | 16.2 |
| 3.6 | 5.63 | 5.76 | 4.91 | 0.04 | -0.20 | -0.93 | 1.39 | 0.86 | 0.27 | 0.73 | -0.40 | -0.43 | 2.338 | 0.180 | 6.56 | 16.4 |
| 3.7 | 5.95 | 5.56 | 4.95 | -0.21 | -0.14 | -0.82 | 1.48 | 1.40 | 0.42 | 0.77 | -0.43 | -0.69 | 2.354 | 0.233 | 8.74 | 16.9 |
| 3.8 | 6.37 | 5.29 | 5.05 | -0.56 | -0.10 | -0.70 | 1.87 | 1.44 | 0.43 | 0.63 | -0.45 | -0.67 | 2.375 | 0.262 | 10.11 | 17.2 |
| 3.9 | 6.14 | 5.08 | 5.19 | -0.39 | -0.06 | -0.72 | 2.91 | 1.34 | 0.56 | -0.07 | -0.44 | -0.64 | 2.364 | 0.339 | 13.40 | 17.4 |
| 4.0 | 5.39 | 5.54 | 5.33 | -0.37 | 0.14 | -0.90 | 2.08 | 0.73 | 0.53 | 0.20 | -0.39 | -0.51 | 2.341 | 0.238 | 9.64 | 16.7 |
| 4.1 | 6.96 | 6.37 | 5.77 | -0.35 | -0.08 | -1.27 | 2.06 | 1.53 | 0.82 | -0.29 | -0.16 | -0.91 | 2.540 | 0.289 | 12.02 | 19.3 |
| 4.2 | 7.02 | 6.26 | 5.72 | 0.14 | -0.28 | -1.19 | 6.47 | 3.33 | 2.00 | 0.08 | -0.90 | -2.10 | 2.626 | 0.749 | 31.88 | 23.3 |
| 4.3 | 4.11 | 5.72 | 5.47 | 0.69 | -0.22 | -0.85 | 3.93 | 2.51 | 1.62 | 0.18 | -0.65 | -1.72 | 2.331 | 0.577 | 25.14 | 19.1 |
| 4.4 | 5.42 | 6.08 | 5.72 | 0.14 | 0.14 | -0.92 | 3.15 | 3.63 | 2.22 | 1.08 | -1.15 | -2.55 | 2.472 | 0.607 | 27.08 | 20.8 |
| 4.5 | 5.72 | 5.06 | 5.05 | -0.62 | 0.85 | 0.02 | 4.22 | 3.80 | 2.53 | 0.80 | -0.88 | -2.71 | 2.410 | 0.729 | 33.27 | 22.1 |
| 4.6 | 3.99 | 3.74 | 4.11 | -0.89 | 1.15 | 1.15 | 5.48 | 3.52 | 2.09 | 0.36 | -0.38 | -2.26 | 2.163 | 0.854 | 39.83 | 22.2 |
| 4.7 | 3.51 | 4.15 | 4.49 | -0.70 | 0.87 | 0.95 | 5.35 | 4.02 | 2.24 | -0.32 | 0.30 | -2.61 | 2.197 | 0.881 | 41.98 | 22.5 |
| 4.8 | 2.14 | 3.65 | 4.54 | -0.41 | 0.53 | 1.44 | 4.70 | 2.72 | 1.49 | -0.08 | 0.13 | -1.52 | 1.999 | 0.744 | 36.20 | 19.8 |
| 4.9 | 2.57 | 3.95 | 4.77 | -0.21 | 0.42 | 1.36 | 3.88 | 2.86 | 1.79 | -0.03 | 0.09 | -1.53 | 2.059 | 0.691 | 34.31 | 18.9 |
| 5.0 | 1.92 | 3.42 | 4.54 | -0.45 | 0.52 | 1.76 | 3.63 | 2.83 | 1.75 | -0.01 | 0.15 | -1.27 | 1.946 | 0.703 | 35.65 | 18.8 |
| 5.1 | 2.02 | 3.63 | 4.82 | -0.40 | 0.40 | 1.68 | 3.05 | 2.70 | 1.72 | -0.04 | 0.24 | -1.00 | 1.972 | 0.631 | 32.62 | 17.2 |
| 5.2 | 2.05 | 3.36 | 4.87 | -0.32 | 0.31 | 1.85 | 2.73 | 2.67 | 1.97 | -0.20 | 0.22 | -0.83 | 1.955 | 0.629 | 33.13 | 16.7 |
| 5.3 | 2.67 | 3.64 | 4.96 | -0.24 | 0.25 | 1.66 | 2.62 | 2.49 | 2.11 | -0.12 | 0.35 | -0.60 | 2.027 | 0.593 | 31.86 | 16.0 |
| 5.4 | 2.64 | 3.68 | 4.93 | -0.30 | 0.17 | 1.70 | 2.34 | 2.26 | 1.72 | -0.13 | 0.20 | -0.45 | 2.007 | 0.525 | 28.74 | 14.9 |
| 5.5 | 2.92 | 3.95 | 5.40 | -0.35 | 0.21 | 1.55 | 2.23 | 2.33 | 1.84 | -0.08 | 0.24 | -0.25 | 2.087 | 0.512 | 28.52 | 15.3 |
| 5.6 | 3.40 | 4.32 | 5.81 | -0.48 | 0.18 | 1.48 | 2.37 | 2.46 | 2.07 | -0.25 | 0.18 | -0.38 | 2.188 | 0.526 | 29.84 | 16.6 |
| 5.7 | 3.34 | 4.34 | 6.12 | -0.32 | 0.19 | 1.62 | 2.55 | 2.70 | 2.47 | -0.51 | 0.25 | -0.26 | 2.221 | 0.580 | 33.48 | 17.4 |
| 5.8 | 3.47 | 4.14 | 6.18 | -0.08 | 0.10 | 1.49 | 2.49 | 2.97 | 2.96 | -0.45 | 0.40 | -0.25 | 2.235 | 0.628 | 36.92 | 17.9 |
| 5.9 | 4.13 | 4.32 | 6.50 | 0.04 | 0.00 | 1.78 | 2.61 | 2.69 | 3.46 | -0.38 | 0.26 | -0.34 | 2.320 | 0.630 | 37.65 | 18.9 |
| 6.0 | 4.03 | 4.43 | 6.06 | 0.03 | -0.09 | 1.93 | 3.22 | 2.97 | 4.04 | -0.17 | 0.22 | 0.07 | 2.320 | 0.735 | 44.68 | 19.8 |
| 6.1 | 3.69 | 4.60 | 6.30 | 0.07 | -0.17 | 2.03 | 3.98 | 3.26 | 4.56 | -0.28 | 0.14 | 0.18 | 2.357 | 0.834 | 51.54 | 21.4 |
| 6.2 | 3.07 | 4.67 | 5.95 | 0.12 | -0.01 | 2.18 | 4.15 | 3.89 | 5.32 | -0.15 | 0.04 | 0.46 | 2.339 | 0.951 | 59.78 | 22.6 |
| 6.3 | 2.69 | 4.27 | 5.48 | 0.05 | -0.04 | 2.17 | 3.62 | 4.44 | 6.05 | -0.11 | 0.02 | 1.00 | 2.282 | 1.030 | 65.78 | 22.7 |
| 6.4 | 2.89 | 3.96 | 4.74 | 0.14 | 0.00 | 1.74 | 3.64 | 4.56 | 6.28 | -0.13 | 0.19 | 1.61 | 2.241 | 1.077 | 69.84 | 22.5 |
| 6.5 | 3.48 | 3.74 | 4.19 | -0.07 | -0.03 | 1.17 | 3.90 | 4.76 | 6.39 | 0.02 | 0.04 | 1.37 | 2.247 | 1.116 | 73.54 | 23.3 |
| 6.6 | 2.95 | 3.37 | 3.74 | -0.02 | -0.05 | 1.12 | 4.11 | 4.71 | 6.49 | -0.09 | 0.06 | 1.32 | 2.175 | 1.173 | 78.46 | 23.6 |
| 6.7 | 2.51 | 3.24 | 3.08 | 0.04 | -0.11 | 1.01 | 4.23 | 5.13 | 6.90 | -0.11 | -0.03 | 1.57 | 2.134 | 1.270 | 86.22 | 24.8 |
| 6.8 | 2.29 | 2.18 | 1.77 | -0.05 | 0.09 | 0.43 | 4.66 | 5.17 | 6.83 | -0.26 | -0.04 | 1.32 | 2.002 | 1.388 | 95.65 | 26.3 |
| 6.9 | 2.11 | 2.08 | 1.51 | 0.08 | -0.03 | 0.65 | 4.59 | 4.93 | 6.54 | -0.24 | 0.09 | 1.24 | 1.947 | 1.375 | 96.15 | 26.0 |
| 7.0 | 1.84 | 2.02 | 1.07 | 0.19 | -0.02 | 0.61 | 4.66 | 4.84 | 5.84 | -0.26 | -0.15 | 1.38 | 1.873 | 1.365 | 96.82 | 25.7 |
| 7.1 | 1.69 | 1.91 | 1.30 | 0.20 | 0.03 | 0.36 | 4.45 | 4.65 | 5.40 | 0.01 | -0.14 | 1.38 | 1.835 | 1.317 | 94.77 | 24.5 |
| 7.2 | 1.29 | 1.38 | 1.02 | 0.04 | 0.19 | 0.18 | 4.47 | 4.56 | 5.23 | 0.18 | -0.14 | 1.13 | 1.752 | 1.357 | 99.06 | 25.3 |
| 7.3 | 0.86 | 1.24 | 0.61 | -0.09 | 0.22 | 0.06 | 4.66 | 4.48 | 5.02 | -0.12 | 0.05 | 1.20 | 1.689 | 1.397 | 103.33 | 26.1 |
| 7.4 | 0.66 | 1.12 | 0.44 | 0.03 | 0.22 | -0.06 | 3.97 | 4.10 | 4.93 | -0.23 | 0.18 | 1.04 | 1.603 | 1.353 | 101.47 | 25.1 |
| 7.5 | 0.67 | 1.16 | 0.24 | 0.15 | 0.05 | -0.08 | 4.06 | 4.10 | 4.90 | -0.17 | 0.18 | 0.98 | 1.596 | 1.363 | 103.61 | 25.4 |
| 7.6 | 0.48 | 1.19 | 0.12 | 0.21 | 0.05 | 0.00 | 3.72 | 3.92 | 4.34 | -0.11 | 0.09 | 0.78 | 1.522 | 1.311 | 101.02 | 24.5 |
| 7.7 | 0.44 | 1.21 | 0.11 | 0.17 | 0.08 | 0.19 | 3.76 | 4.26 | 4.24 | -0.09 | 0.11 | 1.04 | 1.535 | 1.331 | 103.86 | 25.0 |
| 7.8 | 0.28 | 0.88 | 0.02 | 0.10 | 0.12 | -0.14 | 3.65 | 3.72 | 3.77 | 0.02 | 0.18 | 1.02 | 1.437 | 1.292 | 102.16 | 24.1 |
| 7.9 | 0.17 | 0.88 | 0.32 | 0.11 | -0.07 | -0.20 | 3.37 | 4.12 | 3.74 | -0.08 | 0.21 | 0.86 | 1.454 | 1.288 | 103.15 | 24.1 |
| 8.0 | 0.35 | 1.01 | 0.42 | 0.15 | -0.11 | -0.11 | 3.21 | 3.81 | 3.90 | -0.08 | 0.07 | 0.76 | 1.462 | 1.244 | 100.83 | 23.0 |
| 8.1 | -0.01 | 0.33 | -0.10 | 0.17 | 0.00 | -0.23 | 2.85 | 3.52 | 3.53 | -0.02 | 0.11 | 0.79 | 1.299 | 1.271 | 104.32 | 24.4 |
| 8.2 | -0.05 | 0.39 | 0.07 | 0.18 | -0.10 | -0.21 | 2.84 | 3.45 | 3.46 | 0.02 | 0.06 | 0.76 | 1.302 | 1.249 | 103.79 | 23.9 |
| 8.3 | -0.23 | 0.24 | -0.04 | 0.25 | 0.00 | -0.20 | 2.67 | 3.58 | 3.45 | 0.10 | 0.07 | 0.82 | 1.270 | 1.273 | 107.13 | 25.0 |
| 8.4 | 0.02 | 0.33 | -0.21 | 0.07 | -0.02 | -0.29 | 2.43 | 3.39 | 3.48 | 0.20 | 0.05 | 0.83 | 1.255 | 1.235 | 105.17 | 23.7 |
| 8.5 | 0.07 | 0.30 | -0.32 | 0.08 | -0.06 | -0.40 | 2.30 | 2.98 | 2.93 | 0.09 | 0.07 | 0.63 | 1.173 | 1.166 | 100.45 | 22.5 |
| 8.6 | 0.07 | 0.25 | -0.32 | 0.07 | -0.06 | -0.41 | 2.18 | 3.02 | 2.62 | 0.06 | 0.04 | 0.54 | 1.142 | 1.142 | 99.50 | 22.2 |
| 8.7 | 0.04 | 0.20 | -0.16 | 0.05 | -0.08 | -0.40 | 2.09 | 3.00 | 2.77 | 0.10 | 0.01 | 0.54 | 1.150 | 1.138 | 100.38 | 22.0 |
| 8.8 | 0.26 | 0.22 | -0.24 | 0.03 | 0.01 | -0.44 | 2.02 | 3.34 | 2.64 | 0.05 | -0.07 | 0.62 | 1.172 | 1.138 | 101.51 | 21.5 |
| 8.9 | 0.36 | -0.04 | -0.14 | 0.06 | 0.04 | -0.39 | 2.01 | 3.14 | 2.55 | 0.05 | 0.09 | 0.42 | 1.146 | 1.120 | 101.01 | 21.4 |
| 9.0 | 0.37 | -0.28 | -0.24 | 0.05 | -0.01 | -0.41 | 2.03 | 2.69 | 2.39 | 0.12 | 0.04 | 0.45 | 1.077 | 1.101 | 100.43 | 21.7 |
| 9.1 | 0.25 | -0.11 | -0.22 | 0.00 | -0.03 | -0.40 | 2.07 | 2.67 | 2.40 | 0.10 | 0.05 | 0.44 | 1.084 | 1.096 | 101.13 | 21.5 |
| 9.2 | 0.29 | -0.07 | -0.12 | -0.05 | -0.04 | -0.42 | 1.96 | 2.62 | 2.20 | 0.00 | 0.04 | 0.42 | 1.071 | 1.055 | 98.34 | 20.4 |
| 9.3 | 0.37 | -0.11 | 0.01 | 0.09 | -0.05 | -0.47 | 1.87 | 2.59 | 2.16 | -0.03 | 0.00 | 0.39 | 1.073 | 1.029 | 97.01 | 19.6 |
| 9.4 | 0.50 | -0.20 | -0.02 | 0.07 | -0.01 | -0.42 | 1.78 | 2.34 | 2.10 | 0.08 | -0.01 | 0.26 | 1.042 | 0.995 | 94.83 | 19.2 |
| 9.5 | 0.60 | -0.10 | 0.07 | 0.05 | 0.01 | -0.38 | 1.91 | 2.20 | 1.93 | 0.08 | 0.05 | 0.28 | 1.051 | 0.958 | 92.21 | 18.1 |
| 9.6 | 0.43 | -0.05 | 0.15 | 0.06 | -0.02 | -0.39 | 2.00 | 2.07 | 1.94 | 0.15 | 0.06 | 0.28 | 1.045 | 0.959 | 93.28 | 18.1 |
| 9.7 | 0.30 | -0.09 | 0.10 | -0.01 | -0.06 | -0.40 | 1.91 | 2.03 | 1.94 | 0.14 | 0.03 | 0.25 | 1.015 | 0.964 | 94.79 | 18.7 |
| 9.8 | 0.39 | 0.12 | 0.25 | -0.05 | -0.03 | -0.40 | 1.80 | 2.02 | 1.90 | 0.11 | 0.00 | 0.22 | 1.044 | 0.914 | 90.76 | 16.8 |
| 9.9 | 0.41 | 0.03 | 0.17 | -0.06 | -0.01 | -0.39 | 1.87 | 2.04 | 1.99 | 0.07 | -0.03 | 0.19 | 1.044 | 0.942 | 94.48 | 17.7 |
| 10.0 | 0.32 | -0.01 | 0.19 | -0.03 | 0.05 | -0.42 | 1.86 | 1.96 | 1.89 | 0.07 | 0.03 | 0.19 | 1.019 | 0.935 | 94.77 | 17.9 |
| 10.1 | 0.28 | 0.04 | 0.22 | -0.02 | -0.02 | -0.40 | 1.84 | 1.89 | 1.92 | 0.07 | 0.06 | 0.11 | 1.018 | 0.925 | 94.65 | 17.6 |
| 10.2 | 0.18 | 0.02 | 0.14 | -0.06 | -0.03 | -0.37 | 1.67 | 1.97 | 1.89 | 0.08 | 0.04 | 0.15 | 0.990 | 0.931 | 96.30 | 18.1 |
| 10.3 | 0.33 | -0.02 | 0.13 | -0.04 | -0.05 | -0.38 | 1.64 | 1.86 | 1.85 | 0.09 | 0.02 | 0.04 | 0.984 | 0.906 | 94.54 | 17.6 |
| 10.4 | 0.27 | -0.10 | 0.12 | -0.14 | -0.01 | -0.31 | 1.72 | 1.84 | 1.86 | 0.11 | -0.05 | 0.00 | 0.977 | 0.926 | 97.60 | 18.3 |
| 10.5 | 0.25 | -0.05 | 0.10 | -0.15 | 0.02 | -0.30 | 1.64 | 1.66 | 1.74 | 0.04 | -0.01 | 0.06 | 0.943 | 0.889 | 94.63 | 17.7 |
| 10.6 | 0.26 | 0.04 | 0.14 | -0.13 | 0.02 | -0.28 | 1.58 | 1.68 | 1.77 | -0.05 | 0.04 | 0.00 | 0.957 | 0.877 | 94.23 | 17.1 |
| 10.7 | 0.23 | -0.08 | 0.08 | -0.07 | 0.00 | -0.24 | 1.47 | 1.61 | 1.68 | -0.03 | 0.02 | 0.08 | 0.912 | 0.870 | 94.31 | 17.4 |
| 10.8 | 0.28 | -0.05 | 0.09 | -0.07 | 0.01 | -0.24 | 1.38 | 1.43 | 1.58 | -0.01 | 0.05 | 0.06 | 0.886 | 0.825 | 90.26 | 16.6 |
| 10.9 | 0.27 | 0.02 | 0.07 | -0.05 | -0.06 | -0.19 | 1.40 | 1.42 | 1.53 | -0.04 | 0.06 | 0.05 | 0.888 | 0.817 | 90.25 | 16.2 |
| 11.0 | 0.34 | 0.08 | 0.17 | -0.03 | -0.03 | -0.23 | 1.34 | 1.41 | 1.48 | -0.05 | 0.01 | 0.07 | 0.901 | 0.784 | 87.40 | 15.0 |
| 11.1 | 0.37 | 0.06 | 0.22 | -0.04 | -0.03 | -0.22 | 1.29 | 1.36 | 1.48 | -0.01 | 0.01 | 0.05 | 0.897 | 0.769 | 86.47 | 14.6 |
| 11.2 | 0.40 | 0.10 | 0.17 | -0.04 | 0.00 | -0.22 | 1.31 | 1.30 | 1.49 | -0.02 | 0.03 | 0.07 | 0.896 | 0.761 | 86.44 | 14.4 |
| 11.3 | 0.39 | 0.11 | 0.16 | -0.02 | -0.06 | -0.24 | 1.29 | 1.26 | 1.45 | -0.02 | 0.03 | 0.04 | 0.887 | 0.753 | 86.24 | 14.3 |
| 11.4 | 0.41 | 0.21 | 0.20 | -0.04 | -0.03 | -0.18 | 1.36 | 1.22 | 1.44 | -0.02 | 0.00 | 0.02 | 0.905 | 0.739 | 85.44 | 13.5 |
| 11.5 | 0.31 | 0.26 | 0.12 | -0.03 | -0.05 | -0.18 | 1.29 | 1.27 | 1.42 | -0.05 | 0.01 | 0.05 | 0.889 | 0.746 | 87.00 | 13.9 |
| 11.6 | 0.35 | 0.22 | 0.17 | 0.01 | -0.04 | -0.20 | 1.22 | 1.25 | 1.32 | -0.05 | -0.01 | 0.05 | 0.876 | 0.721 | 84.79 | 13.4 |
| 11.7 | 0.42 | 0.23 | 0.21 | 0.00 | -0.04 | -0.24 | 1.24 | 1.26 | 1.33 | 0.00 | -0.02 | 0.07 | 0.892 | 0.715 | 84.81 | 13.1 |
| 11.8 | 0.37 | 0.18 | 0.23 | -0.03 | -0.03 | -0.21 | 1.23 | 1.21 | 1.35 | -0.02 | -0.03 | 0.02 | 0.881 | 0.717 | 85.75 | 13.3 |
| 11.9 | 0.34 | 0.22 | 0.19 | -0.02 | 0.02 | -0.17 | 1.17 | 1.15 | 1.32 | -0.03 | -0.03 | 0.04 | 0.864 | 0.703 | 84.85 | 13.1 |
| 12.0 | 0.42 | 0.28 | 0.20 | -0.01 | 0.01 | -0.21 | 1.11 | 1.13 | 1.26 | -0.04 | 0.02 | 0.03 | 0.867 | 0.673 | 81.83 | 12.2 |
| 12.1 | 0.42 | 0.27 | 0.21 | 0.01 | -0.02 | -0.19 | 1.12 | 1.19 | 1.24 | -0.03 | 0.01 | 0.02 | 0.872 | 0.678 | 83.21 | 12.3 |
| 12.2 | 0.46 | 0.24 | 0.19 | -0.02 | 0.00 | -0.18 | 1.08 | 1.12 | 1.17 | -0.03 | -0.01 | 0.01 | 0.853 | 0.657 | 81.29 | 12.1 |
| 12.3 | 0.46 | 0.30 | 0.27 | 0.04 | 0.00 | -0.21 | 1.08 | 1.05 | 1.18 | -0.04 | 0.00 | 0.02 | 0.866 | 0.638 | 79.56 | 11.3 |
| 12.4 | 0.51 | 0.29 | 0.18 | 0.02 | 0.02 | -0.19 | 1.09 | 1.07 | 1.17 | 0.02 | 0.04 | 0.00 | 0.861 | 0.645 | 81.01 | 11.6 |
| 12.5 | 0.43 | 0.33 | 0.23 | -0.01 | -0.02 | -0.20 | 1.07 | 1.02 | 1.08 | 0.00 | 0.03 | -0.02 | 0.848 | 0.625 | 79.18 | 11.3 |
| 12.6 | 0.51 | 0.33 | 0.26 | 0.01 | -0.04 | -0.16 | 1.01 | 0.94 | 1.01 | -0.02 | 0.02 | -0.04 | 0.844 | 0.585 | 74.71 | 10.2 |
| 12.7 | 0.50 | 0.39 | 0.27 | 0.01 | -0.03 | -0.13 | 1.05 | 1.00 | 1.04 | 0.00 | -0.02 | 0.00 | 0.862 | 0.597 | 76.81 | 10.1 |
| 12.8 | 0.45 | 0.33 | 0.29 | 0.00 | -0.01 | -0.15 | 1.02 | 1.00 | 1.01 | -0.01 | -0.01 | 0.02 | 0.845 | 0.597 | 77.44 | 10.4 |
| 12.9 | 0.45 | 0.34 | 0.29 | 0.02 | -0.02 | -0.17 | 0.98 | 0.93 | 0.97 | 0.00 | 0.00 | 0.01 | 0.834 | 0.577 | 75.41 | 10.1 |
| 13.0 | 0.47 | 0.35 | 0.34 | 0.01 | 0.00 | -0.19 | 0.98 | 0.92 | 0.96 | 0.03 | 0.00 | 0.00 | 0.841 | 0.567 | 74.68 | 9.7 |
| 13.1 | 0.48 | 0.37 | 0.38 | -0.03 | -0.01 | -0.18 | 0.89 | 0.88 | 0.93 | 0.02 | 0.01 | -0.03 | 0.837 | 0.538 | 71.42 | 9.0 |
| 13.2 | 0.55 | 0.39 | 0.36 | -0.02 | -0.03 | -0.16 | 0.87 | 0.86 | 0.98 | 0.00 | 0.01 | -0.02 | 0.849 | 0.534 | 71.44 | 8.6 |
| 13.5 | 0.60 | 0.47 | 0.41 | -0.04 | 0.01 | -0.14 | 0.89 | 0.81 | 0.90 | -0.01 | -0.01 | -0.04 | 0.863 | 0.502 | 68.73 | 7.6 |
| 14.0 | 0.64 | 0.57 | 0.48 | 0.00 | 0.01 | -0.14 | 0.89 | 0.82 | 0.92 | -0.02 | 0.01 | -0.02 | 0.896 | 0.490 | 69.46 | 6.7 |
| 14.5 | 0.65 | 0.71 | 0.58 | 0.00 | -0.03 | -0.15 | 0.88 | 0.85 | 0.84 | -0.02 | 0.02 | -0.01 | 0.928 | 0.463 | 68.03 | 5.8 |
| 15.0 | 0.68 | 0.65 | 0.52 | -0.01 | 0.00 | -0.10 | 0.90 | 0.78 | 0.77 | 0.00 | 0.00 | -0.06 | 0.905 | 0.451 | 68.58 | 5.7 |
| 15.5 | 0.63 | 0.73 | 0.64 | 0.02 | 0.00 | -0.11 | 0.79 | 0.80 | 0.77 | 0.02 | 0.01 | -0.09 | 0.923 | 0.427 | 67.11 | 5.0 |
| 16.0 | 0.70 | 0.70 | 0.61 | -0.02 | 0.01 | -0.04 | 0.76 | 0.86 | 0.81 | 0.01 | 0.00 | -0.12 | 0.929 | 0.438 | 70.97 | 5.1 |
| 16.5 | 0.82 | 0.84 | 0.75 | 0.00 | 0.02 | 0.00 | 0.71 | 0.80 | 0.73 | 0.00 | 0.00 | 0.00 | 0.974 | 0.384 | 64.16 | 3.7 |
| 17.0 | 0.74 | 0.75 | 0.66 | -0.07 | -0.02 | -0.02 | 0.70 | 0.82 | 0.74 | 0.00 | 0.01 | -0.04 | 0.938 | 0.401 | 69.07 | 4.2 |
| 17.5 | 0.79 | 0.67 | 0.73 | 0.00 | -0.05 | -0.10 | 0.71 | 0.79 | 0.71 | 0.01 | 0.03 | -0.04 | 0.941 | 0.390 | 69.26 | 4.1 |
| 18.0 | 0.84 | 0.72 | 0.77 | 0.00 | -0.02 | -0.06 | 0.82 | 0.87 | 0.79 | -0.01 | -0.02 | -0.01 | 0.978 | 0.422 | 77.02 | 4.4 |
| 18.5 | 0.89 | 0.72 | 0.81 | -0.02 | 0.01 | -0.06 | 0.90 | 0.85 | 0.86 | 0.00 | -0.01 | -0.01 | 0.998 | 0.437 | 81.89 | 4.6 |
| 19.0 | 0.80 | 0.72 | 0.80 | 0.00 | 0.01 | -0.04 | 0.91 | 0.83 | 0.80 | 0.01 | -0.05 | -0.07 | 0.980 | 0.432 | 83.12 | 4.6 |
| 19.5 | 0.81 | 0.63 | 0.77 | 0.01 | 0.03 | -0.03 | 0.95 | 0.85 | 0.84 | 0.03 | -0.03 | -0.01 | 0.971 | 0.453 | 89.62 | 5.1 |
| 20.0 | 0.70 | 0.64 | 0.72 | -0.02 | 0.03 | -0.03 | 1.07 | 0.92 | 0.99 | -0.01 | -0.01 | -0.09 | 0.973 | 0.511 | 103.61 | 6.3 |
| 20.5 | 0.55 | 0.52 | 0.63 | -0.01 | -0.01 | -0.01 | 1.08 | 0.89 | 1.00 | -0.01 | 0.01 | -0.10 | 0.922 | 0.536 | 111.29 | 7.4 |
| 21.0 | 0.49 | 0.51 | 0.39 | -0.02 | -0.01 | 0.01 | 1.00 | 0.89 | 0.91 | -0.02 | -0.03 | -0.03 | 0.867 | 0.538 | 114.61 | 8.2 |
| 21.5 | 0.38 | 0.46 | 0.37 | -0.01 | -0.02 | 0.00 | 0.86 | 0.84 | 0.85 | 0.02 | 0.00 | 0.00 | 0.818 | 0.520 | 113.21 | 8.5 |
| 22.0 | 0.27 | 0.37 | 0.30 | 0.02 | 0.00 | -0.03 | 0.77 | 0.71 | 0.69 | -0.03 | -0.02 | 0.04 | 0.743 | 0.488 | 108.72 | 9.3 |
| 22.5 | 0.32 | 0.40 | 0.36 | 0.04 | 0.00 | 0.01 | 0.65 | 0.65 | 0.66 | -0.01 | 0.00 | -0.01 | 0.742 | 0.439 | 100.02 | 8.1 |
| 23.0 | 0.34 | 0.38 | 0.33 | 0.01 | 0.01 | 0.01 | 0.60 | 0.61 | 0.58 | 0.01 | 0.01 | -0.04 | 0.721 | 0.413 | 96.24 | 7.9 |
| 23.5 | 0.30 | 0.37 | 0.33 | 0.00 | 0.03 | 0.01 | 0.61 | 0.61 | 0.56 | 0.00 | 0.00 | 0.00 | 0.711 | 0.417 | 99.26 | 8.3 |
| 24.0 | 0.30 | 0.36 | 0.30 | 0.02 | -0.01 | 0.00 | 0.54 | 0.59 | 0.51 | 0.03 | -0.01 | -0.02 | 0.691 | 0.395 | 96.08 | 8.4 |
| 24.5 | 0.31 | 0.31 | 0.33 | 0.00 | 0.00 | -0.02 | 0.46 | 0.51 | 0.46 | 0.00 | 0.00 | 0.00 | 0.666 | 0.357 | 88.60 | 8.2 |
| 25.0 | 0.35 | 0.31 | 0.33 | 0.00 | 0.00 | -0.02 | 0.39 | 0.42 | 0.38 | 0.02 | 0.00 | -0.01 | 0.650 | 0.305 | 77.24 | 7.6 |

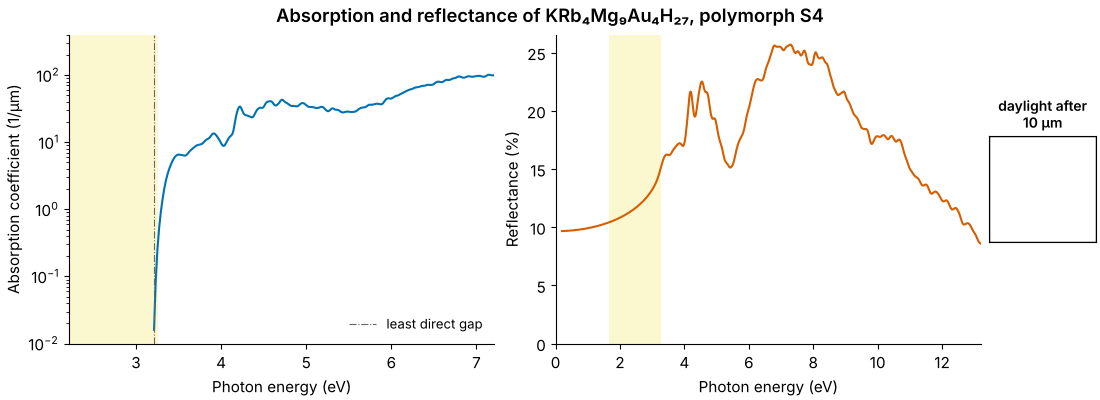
The absorption coefficient of the mean permittivity (left), and the reflectance face on as a mean over polarisations, smoothed by 0.05 eV (middle), moved up by 0.45 eV to HSE06's gap. Yellow marks the visible range. The square is the colour of daylight after 10 µm of the crystal, with no loss to reflection.

Daylight that has passed 10 µm of the crystal has the CIELAB coordinates L* 100, a* 0, b* 0, which is colourless. With no shift it has L* 100, a* -13, b* 26, which is yellow-green. Daylight and the eye are the CIE's standards, D65 and the observer of 1931. Excitons, which are left out, absorb below the gap, and so could colour it.

These are the most prominent peaks of the mean ε₂ between bands below 13 eV, after smoothing by 0.1 eV. The shares are those of the transitions within 0.25 eV of each, by the shells on which they start and end.

| Energy (eV) | ε₂ | Largest shares |
| --- | --- | --- |
| 4.58 | 3.59 | H s → Au p 18% and Au d → Au p 13% |
| 6.74 | 5.39 | many pairs of shells |

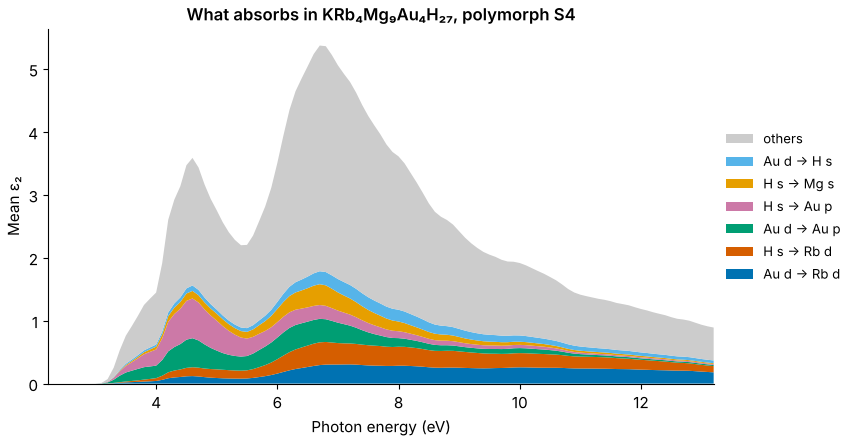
The mean ε₂, moved up by 0.45 eV to HSE06's gap, smoothed by 0.1 eV and split by the shells on which its transitions start and end. The shares are those at the coarser mesh's points, by the states' weights in the atoms' spheres.

#### Energy loss and films

A fast electron loses energy in proportion to −Im(1/ε), which peaks at a plasmon, where ε₁ passes through zero. A peak at which ε₁ stays far from zero comes from transitions between bands, and the main plasmon can lie above the range shown. Local fields, which are left out, move such peaks, and transitions above 30 eV count here only by their static part. The curve is highest near the end of its range, and isn't reliable there, since local fields can damp such a rise strongly and the calculated bands are running out.

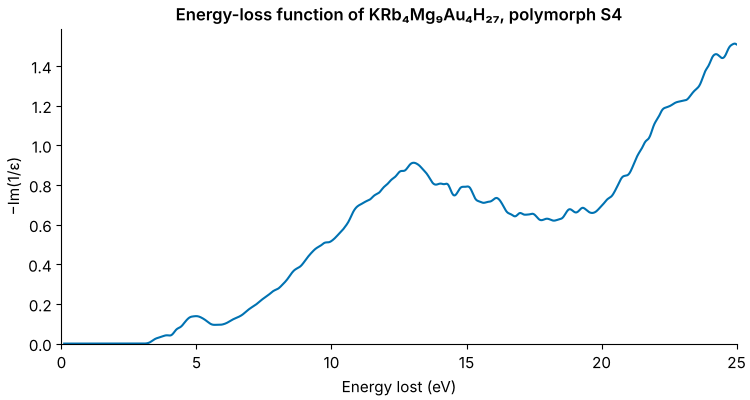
The loss function of the mean permittivity, as fast electrons would see it at small angles, moved up by 0.45 eV to HSE06's gap, smoothed by 0.1 eV.

| Peak (eV) | −Im(1/ε) | ε₁ there | ε₂ there |
| --- | --- | --- | --- |
| 13.04 | 0.91 | 0.39 | 0.91 |

A free-standing film of thickness d passes the share |(1 − r²) e^(iδ) / (1 − r² e^(2iδ))|² of the light, with r = (√ε − 1)/(√ε + 1) and δ = 2π √ε d/λ. The table gives it in %, for the mean permittivity.

| Wavelength (nm) | 50 nm | 200 nm | 1000 nm |
| --- | --- | --- | --- |
| 193 | 2.0 | 0.0 | 0.0 |
| 248 | 14.3 | 0.1 | 0.0 |
| 355 | 46.0 | 18.2 | 0.1 |
| 405 | 58.2 | 88.3 | 67.8 |
| 486 | 63.6 | 70.3 | 63.3 |
| 589 | 70.3 | 69.3 | 79.6 |
| 656 | 74.0 | 84.1 | 99.9 |
| 1064 | 87.4 | 77.7 | 70.1 |
| 1550 | 93.5 | 67.4 | 67.6 |
| 2500 | 97.4 | 75.8 | 67.8 |

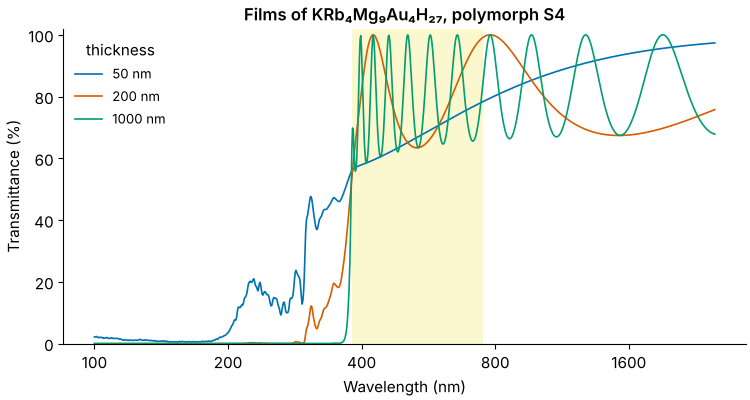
The transmittance of free-standing films of fine grains, with their interference fringes, moved up by 0.45 eV to HSE06's gap. Yellow marks the visible range.

#### Refractive index

Under the gap the principal indices are the roots of the tensor's eigenvalues, and the birefringence is the greatest less the least. The lattice's part, which lowers the index in the infrared, is left out.

| Wavelength (nm) | Least | Middle | Greatest | Mean | Birefringence |
| --- | --- | --- | --- | --- | --- |
| 405 | 1.990 | 2.169 | 2.328 | 2.162 | 0.338 |
| 486 | 1.939 | 2.057 | 2.144 | 2.047 | 0.205 |
| 589 | 1.908 | 1.999 | 2.064 | 1.990 | 0.156 |
| 656 | 1.896 | 1.978 | 2.037 | 1.971 | 0.141 |
| 1064 | 1.867 | 1.931 | 1.978 | 1.926 | 0.111 |
| 1550 | 1.859 | 1.917 | 1.962 | 1.913 | 0.103 |
| 2500 | 1.854 | 1.910 | 1.953 | 1.906 | 0.099 |
| 5000 | 1.852 | 1.907 | 1.949 | 1.903 | 0.097 |

The Abbe number is (n₅₈₉ − 1)/(n₄₈₆ − n₆₅₆) = 0.9904/0.07639 = 13. Infrared phonons and excitons, which are missing, would both lower it.

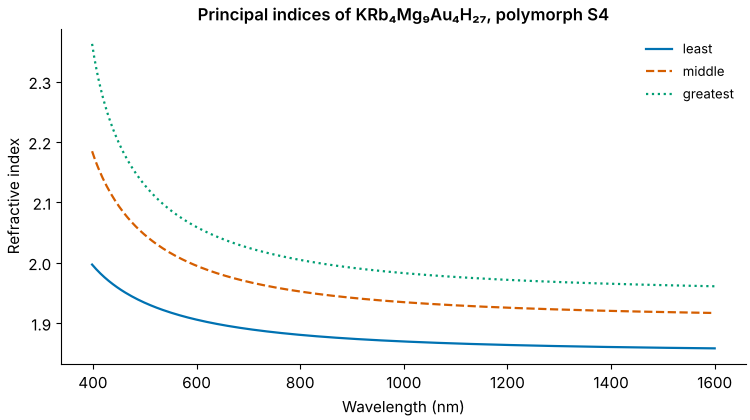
The three principal refractive indices where the crystal doesn't absorb by direct transitions, moved up by 0.45 eV to HSE06's gap. The lattice's part is left out.

Up to 2.41 eV the mean permittivity fits Sellmeier's form n² = 2.1417 + 1.4763 λ²/(λ² − 0.06623), with λ in µm, and misses by 2.8e-04 as a root mean square. From it come the group index, n − λ dn/dλ, and the dispersion of the group velocity, λ³/(2πc²) d²n/dλ². The lattice's part, which turns the dispersion negative in the infrared, is left out.

| Wavelength (nm) | Index | Group index | Dispersion (fs²/mm) |
| --- | --- | --- | --- |
| 589 | 1.992 | 2.208 | 865 |
| 656 | 1.971 | 2.132 | 682 |
| 1064 | 1.926 | 1.977 | 307 |
| 1550 | 1.913 | 1.936 | 192 |
| 2500 | 1.906 | 1.915 | 113 |

#### Excitons

The band structure's run gave the edges' curvatures along x, y and z, as inverse masses in units of the free electron's: 0.588, 0.504, 0.346 for holes and 2.478, 0.031, 0.609 for electrons. Their means are 0.479 and 1.039, so the reduced mass is μ = 1/(0.479 + 1.039) = 0.658. With the electronic permittivity ε = 3.62, the hydrogen model binds an exciton by 13.606 eV × μ/ε² = 685 meV, at a radius of 0.529 Å × ε/μ = 2.9 Å. That radius is under 8 Å, the least at which the model is trusted here, so the number only says that the exciton is tightly bound.

#### As a solar absorber

A film of thickness d with a mirror behind it absorbs the share 1 − exp(−2αd) of each energy in the standard spectrum AM1.5G (ASTM G173, 1000 W/m²), which gives its short-circuit current J. Its dark current is taken as the emission of a perfect absorber with its gap of 3.2119 eV, without spin–orbit coupling, at 300 K: J₀ = 2πq (kT)³ (x² + 2x + 2) exp(−x)/(h³c²) = 4.73e-48 mA/cm², with q the electron's charge and x the gap over kT. So a weak edge lowers the current, and isn't allowed to raise the open-circuit voltage, V = kT ln(J/J₀ + 1)/q. The efficiency is the greatest power on the diode's curve, J × V × the fill factor, over the sunlight's. All the sunlight above the gap would give 1.0 mA/cm² and 2.8%, which is Shockley and Queisser's limit. Defects, reflection and transport are left out.

| Thickness (nm) | J (mA/cm²) | Share of the light above the gap (%) | V (V) | Fill factor | Efficiency (%) |
| --- | --- | --- | --- | --- | --- |
| 50 | 0.37 | 36 | 2.792 | 0.948 | 1.0 |
| 100 | 0.56 | 55 | 2.802 | 0.948 | 1.5 |
| 200 | 0.73 | 71 | 2.809 | 0.948 | 2.0 |
| 500 | 0.86 | 84 | 2.813 | 0.948 | 2.3 |
| 1000 | 0.91 | 89 | 2.815 | 0.948 | 2.4 |
| 2000 | 0.95 | 93 | 2.816 | 0.948 | 2.5 |
| 5000 | 0.99 | 96 | 2.817 | 0.948 | 2.6 |

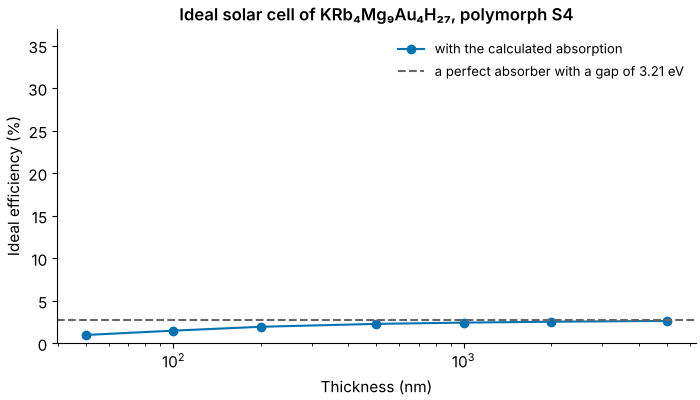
An ideal solar cell's efficiency against the film's thickness, with two passes of the light and a perfect absorber's dark current.

#### Error bars

Each value was found again from the coarser mesh's spectrum, and with the gap raised by its own error bar. Its error bar is the root of the sum of the two changes' squares. That covers the sampling of the Brillouin zone alone. The last column has each value with r²SCAN+rVV10's own gap, and so shows how much it hangs on the functional. Neither covers excitons, local fields or the lattice's motion.

|  | Finer mesh | Coarser mesh | Gap raised by its error bar | ± | With no shift |
| --- | --- | --- | --- | --- | --- |
| Mean electronic permittivity after the shift | 3.618 | 3.617 | 3.608 | 0.009 | 3.803 |
| Least principal permittivity | 3.426 | 3.426 | 3.419 | 0.007 | 3.574 |
| Greatest principal permittivity | 3.794 | 3.793 | 3.784 | 0.011 | 4.012 |
| Mean index at 589 nm | 1.9904 | 1.9898 | 1.9867 | 0.0038 | 2.0705 |
| Birefringence at 589 nm without local fields | 0.1563 | 0.1556 | 0.1543 | 0.0022 | 0.2083 |
| Abbe number | 13.0 | 13.0 | 13.2 | 0.2 | 8.8 |
| Energy at which absorption first reaches 1 per µm (eV) | 3.296 | 3.315 | 3.320 | 0.031 | 2.854 |
| Absorption 0.5 eV above the least direct gap (1/µm) | 8.93 | 14.22 | 9.00 | 5.29 | 7.83 |
| Absorption 1 eV above the least direct gap (1/µm) | 33.43 | 28.42 | 33.95 | 5.04 | 30.63 |
| Ideal solar efficiency of a 500 nm film (%) | 2.29 | 2.19 | 2.16 | 0.17 | 6.33 |
| Ideal solar efficiency of a 2 µm film (%) | 2.55 | 2.49 | 2.41 | 0.15 | 7.00 |
| Solar limit of a perfect absorber with the same gap (%) | 2.75 | 2.75 | 2.64 | 0.11 | 7.72 |
| Reflectance at 589 nm (%) | 10.97 | 10.96 | 10.91 | 0.06 | 12.15 |

The error bar of HSE06's gaps is the 0.0242 eV between its two meshes, and covers the mesh alone.

#### Limits

The shift rests on HSE06. Another hybrid can give another gap, which the error bars don't cover.

The exciton's radius is too small for the hydrogen model, so its binding is only a rough size.

Local fields differ between the axes, so they can change the birefringence by far more than its error bar here. A self-consistent response to a field includes them, and this spectrum doesn't.



Further known sources of error: the limited number of empty bands.

## Carrier masses of KRb4Mg9Au4H27 (S4)

The bands are VASP's, in r²SCAN, with a Hubbard U where the polymorph has one.

The values are those of state S4, which stands for the polymorph.

### The bands

The cell, in Å, is the one relaxed in r²SCAN+rVV10, with 45 atoms. Tensors below are in its Cartesian frame, directions in square brackets are the nearest short multiples of its vectors, within 8°, and k-points are fractions of its reciprocal vectors.

```
    8.7283    -0.0055    -0.0057
   -1.6584     9.0617     0.0258
   -4.2729    -1.9761     8.3206
```

The density was found in r²SCAN without spin–orbit coupling, in VASP, with plane waves to 500 eV on a 4×3×3 mesh. rVV10, which serves the forces, is left out. The density didn't settle in a first try, of 12 steps, which the time below includes. The last run stopped on the change in energy, with the density's residual still at 0.026.

VASP printed these iterations, with the energy, its change and the residuals:

```
       N       E                     dE             d eps       ncg     rms          rms(c)
DAV:   1     0.189095698517E+04    0.18910E+04   -0.73436E+04  5336   0.126E+03
DAV:   2     0.231611351253E+02   -0.18678E+04   -0.17141E+04  6612   0.544E+02
DAV:   3    -0.433347236364E+03   -0.45651E+03   -0.43679E+03  8608   0.310E+02
DAV:   4    -0.486225699577E+03   -0.52878E+02   -0.52265E+02  8440   0.148E+02
DAV:   5    -0.491015172787E+03   -0.47895E+01   -0.47804E+01  8408   0.370E+01
DAV:   6    -0.492109647000E+03   -0.10945E+01   -0.10939E+01  8920   0.113E+01    0.158E+02
DAV:   7    -0.425158570433E+03    0.66951E+02   -0.18116E+01  7536   0.354E+01    0.788E+01
DAV:   8    -0.421579316349E+03    0.35793E+01   -0.46127E+00  9424   0.117E+01    0.290E+01
DAV:   9    -0.419838260034E+03    0.17411E+01   -0.13183E+00  9176   0.782E+00    0.219E+01
DAV:  10    -0.415074445440E+03    0.47638E+01   -0.10390E+01  9008   0.285E+01    0.156E+01
DAV:  11    -0.414927526101E+03    0.14692E+00   -0.30881E+00  7856   0.625E+00    0.146E+01
DAV:  12    -0.414221265388E+03    0.70626E+00   -0.18113E+00  8672   0.129E+01    0.324E+00
DAV:  13    -0.414132549108E+03    0.88716E-01   -0.45011E-01  8192   0.507E+00    0.229E+00
DAV:  14    -0.414160735345E+03   -0.28186E-01   -0.14909E-01  8864   0.168E+00    0.325E+00
DAV:  15    -0.414153152971E+03    0.75824E-02   -0.27413E-02  9096   0.163E+00    0.238E+00
DAV:  16    -0.414169472094E+03   -0.16319E-01   -0.31359E-02  8264   0.111E+00    0.142E+00
DAV:  17    -0.414168293841E+03    0.11783E-02   -0.71642E-03  8856   0.612E-01    0.861E-01
DAV:  18    -0.414167272154E+03    0.10217E-02   -0.13961E-03  8896   0.247E-01    0.776E-01
DAV:  19    -0.414166697173E+03    0.57498E-03   -0.11563E-03  7792   0.288E-01    0.520E-01
DAV:  20    -0.414165997137E+03    0.70004E-03   -0.24190E-03  8960   0.488E-01    0.278E-01
DAV:  21    -0.414166137725E+03   -0.14059E-03   -0.10004E-03  6920   0.163E-01    0.261E-01
DAV:  22    -0.414166046237E+03    0.91488E-04   -0.36078E-04  6496   0.186E-01    0.342E-01
DAV:  23    -0.414166023306E+03    0.22931E-04   -0.14729E-04  4360   0.748E-02    0.319E-01
DAV:  24    -0.414165992301E+03    0.31005E-04   -0.30621E-05  3072   0.486E-02    0.259E-01
DAV:  25    -0.414165983299E+03    0.90015E-05   -0.70368E-05  3328   0.507E-02
   1 F= -.41416598E+03 E0= -.41416598E+03  d E =-.105948E-23
```

Transport needs the bands' slopes within a few kT of each edge, which a uniform mesh smooths over where a valley is narrow. So the levels were found on a 6×6×6 mesh, and its spacing was then halved, up to three times, wherever a band bends sharply near an edge. That gave 276 distinct k-points, 112 of them on the uniform mesh. 7 valence and 5 conduction bands come within 1.2 eV of the edges, and BoltzTraP2 fitted each by a Fourier series that reaches 98 Å in real space. The density, the levels and the fit took 7726 s on 16 CPUs (AMD EPYC).

These are the levels in eV that VASP returned at the 160 k-points that come nearest to either edge, with the nearest first. V1 is the highest valence level and C1 the lowest conduction level.

| k | V3 | V2 | V1 | C1 | C2 | C3 |
| --- | --- | --- | --- | --- | --- | --- |
| (0, 0, 0) | −0.6646 | −0.3279 | 0.1766 | 2.9841 | 3.3711 | 3.8109 |
| (0, 0, 0.083) | −0.6636 | −0.3267 | 0.1715 | 2.9931 | 3.3695 | 3.8394 |
| (0, 0.083, 0) | −0.6566 | −0.3319 | 0.1709 | 2.9884 | 3.3671 | 3.8332 |
| (0, 0.167, −0.083) | −0.6224 | −0.3497 | 0.1470 | 2.9763 | 3.3660 | 3.8209 |
| (0, 0.083, −0.083) | −0.6502 | −0.3343 | 0.1641 | 2.9770 | 3.3746 | 3.8192 |
| (0.083, 0, 0) | −0.6588 | −0.3152 | 0.1687 | 3.0227 | 3.3899 | 3.8275 |
| (0, 0.083, 0.083) | −0.6593 | −0.3275 | 0.1675 | 3.0172 | 3.3590 | 3.8977 |
| (0.083, −0.083, 0) | −0.6670 | −0.3253 | 0.1667 | 3.0035 | 3.3946 | 3.8218 |
| (0, 0.167, −0.167) | −0.6035 | −0.3595 | 0.1319 | 2.9796 | 3.3655 | 3.8240 |
| (0.083, 0, −0.083) | −0.6540 | −0.3015 | 0.1649 | 3.0208 | 3.3941 | 3.8208 |
| (0.083, −0.083, −0.083) | −0.6635 | −0.3086 | 0.1648 | 3.0238 | 3.3878 | 3.8577 |
| (0.083, −0.167, 0.083) | −0.6449 | −0.3568 | 0.1457 | 2.9816 | 3.3979 | 3.8344 |
| (0.083, −0.25, 0.083) | −0.6054 | −0.3751 | 0.1237 | 2.9821 | 3.3843 | 3.8258 |
| (0.083, 0, 0.083) | −0.6644 | −0.3277 | 0.1631 | 3.0404 | 3.3826 | 3.8857 |
| (0.083, 0.083, 0) | −0.6384 | −0.3130 | 0.1597 | 3.0464 | 3.3806 | 3.8692 |
| (0.083, −0.083, 0.083) | −0.6669 | −0.3395 | 0.1597 | 3.0028 | 3.3962 | 3.8424 |
| (0, 0.083, −0.167) | −0.6339 | −0.3404 | 0.1497 | 2.9873 | 3.3752 | 3.8579 |
| (0, 0, 0.167) | −0.6540 | −0.3286 | 0.1579 | 3.0179 | 3.3652 | 3.9125 |
| (0.083, 0.083, 0.083) | −0.6448 | −0.3223 | 0.1553 | 3.0790 | 3.3725 | 3.9464 |
| (0, 0.25, −0.083) | −0.5890 | −0.3698 | 0.1237 | 2.9911 | 3.3415 | 3.8156 |
| (0.083, −0.25, 0) | −0.6288 | −0.3624 | 0.1326 | 2.9911 | 3.3895 | 3.8645 |
| (0, 0.167, 0) | −0.6349 | −0.3433 | 0.1549 | 2.9977 | 3.3604 | 3.8678 |
| (0, 0.083, 0.167) | −0.6584 | −0.3251 | 0.1548 | 3.0552 | 3.3551 | 3.9833 |
| (0.083, 0.083, −0.083) | −0.6321 | −0.3040 | 0.1540 | 3.0250 | 3.3913 | 3.8235 |
| (0.083, −0.167, 0) | −0.6578 | −0.3422 | 0.1538 | 2.9930 | 3.3935 | 3.8525 |
| (0.083, −0.167, −0.083) | −0.6590 | −0.3235 | 0.1535 | 3.0260 | 3.3866 | 3.9208 |
| (0.083, −0.083, −0.167) | −0.6538 | −0.2924 | 0.1535 | 3.0581 | 3.3815 | 3.9419 |
| (0, 0.167, 0.083) | −0.6410 | −0.3347 | 0.1527 | 3.0358 | 3.3570 | 3.9483 |
| (0.083, 0, −0.167) | −0.6400 | −0.2905 | 0.1519 | 3.0357 | 3.3936 | 3.8697 |
| (0.083, 0, 0.167) | −0.6622 | −0.3429 | 0.1504 | 3.0697 | 3.3748 | 3.9544 |
| (0.167, −0.083, 0) | −0.6498 | −0.3017 | 0.1503 | 3.0904 | 3.4580 | 3.8349 |
| (0.167, 0, 0) | −0.6385 | −0.2877 | 0.1496 | 3.1304 | 3.4438 | 3.8715 |
| (0.083, −0.167, 0.167) | −0.6187 | −0.3712 | 0.1320 | 2.9968 | 3.3928 | 3.8679 |
| (0.167, −0.083, −0.083) | −0.6476 | −0.2773 | 0.1485 | 3.1017 | 3.4563 | 3.8359 |
| (0, 0.25, −0.167) | −0.5714 | −0.3800 | 0.1081 | 2.9991 | 3.3310 | 3.8017 |
| (0.083, −0.083, 0.167) | −0.6508 | −0.3554 | 0.1467 | 3.0232 | 3.3897 | 3.9023 |
| (0.083, −0.25, 0.167) | −0.5763 | −0.3845 | 0.1086 | 3.0007 | 3.3728 | 3.8373 |
| (0.167, −0.083, 0.083) | −0.6465 | −0.3241 | 0.1451 | 3.0976 | 3.4503 | 3.8848 |
| (0.083, −0.333, 0) | −0.5897 | −0.3798 | 0.1081 | 3.0013 | 3.3673 | 3.8543 |
| (0.083, −0.167, −0.167) | −0.6539 | −0.3032 | 0.1436 | 3.0711 | 3.3838 | 4.0127 |
| (0.083, 0.083, 0.167) | −0.6516 | −0.3350 | 0.1427 | 3.1127 | 3.3709 | 3.9960 |
| (0.083, 0.167, 0) | −0.6106 | −0.3182 | 0.1412 | 3.0660 | 3.3714 | 3.8913 |
| (0.083, −0.333, 0.083) | −0.5649 | −0.3856 | 0.0981 | 3.0051 | 3.3500 | 3.8175 |
| (0, 0.167, 0.167) | −0.6465 | −0.3275 | 0.1405 | 3.0782 | 3.3614 | 4.0193 |
| (0.167, −0.167, 0) | −0.6428 | −0.3218 | 0.1403 | 3.0560 | 3.4667 | 3.8411 |
| (0.167, −0.167, −0.083) | −0.6463 | −0.2972 | 0.1402 | 3.0815 | 3.4587 | 3.8805 |
| (0, 0, 0.25) | −0.6336 | −0.3405 | 0.1400 | 3.0525 | 3.3597 | 3.9612 |
| (0.083, 0.083, −0.167) | −0.6152 | −0.3000 | 0.1397 | 3.0223 | 3.3973 | 3.8274 |
| (0, 0.167, −0.25) | −0.5860 | −0.3762 | 0.1139 | 3.0087 | 3.3559 | 3.8664 |
| (0.083, 0.167, 0.083) | −0.6169 | −0.3217 | 0.1374 | 3.1020 | 3.3726 | 3.9655 |
| (0, 0.25, 0) | −0.6056 | −0.3594 | 0.1319 | 3.0090 | 3.3468 | 3.8716 |
| (0, 0.083, 0.25) | −0.6420 | −0.3324 | 0.1365 | 3.0920 | 3.3559 | 4.0100 |
| (0.083, −0.083, −0.25) | −0.6344 | −0.2859 | 0.1356 | 3.0969 | 3.3778 | 4.0132 |
| (0.167, 0, 0.167) | −0.6365 | −0.3331 | 0.1352 | 3.1760 | 3.4184 | 3.9687 |
| (0.167, −0.083, 0.167) | −0.6224 | −0.3444 | 0.1348 | 3.1220 | 3.4356 | 3.9367 |
| (0.083, 0.167, −0.083) | −0.6023 | −0.3164 | 0.1346 | 3.0377 | 3.3760 | 3.8245 |
| (0.083, 0, 0.25) | −0.6338 | −0.3627 | 0.1344 | 3.1028 | 3.3683 | 3.9615 |
| (0.167, −0.167, 0.083) | −0.6235 | −0.3420 | 0.1340 | 3.0540 | 3.4659 | 3.8547 |
| (0.167, 0, −0.167) | −0.6262 | −0.2466 | 0.1337 | 3.1229 | 3.4606 | 3.8470 |
| (0.083, 0, −0.25) | −0.6198 | −0.2913 | 0.1336 | 3.0637 | 3.3885 | 3.9430 |
| (0.083, −0.25, −0.083) | −0.6399 | −0.3428 | 0.1331 | 3.0231 | 3.3924 | 3.9385 |
| (0.167, −0.167, −0.167) | −0.6421 | −0.2696 | 0.1324 | 3.1233 | 3.4502 | 3.9486 |
| (0, 0.083, −0.25) | −0.6135 | −0.3559 | 0.1320 | 3.0178 | 3.3677 | 3.9104 |
| (0.083, −0.083, 0.25) | −0.6174 | −0.3734 | 0.1309 | 3.0598 | 3.3783 | 3.9310 |
| (0, 0.25, 0.083) | −0.6156 | −0.3455 | 0.1299 | 3.0448 | 3.3533 | 3.9470 |
| (0.083, −0.167, −0.25) | −0.6366 | −0.2905 | 0.1260 | 3.1149 | 3.3874 | 4.0521 |
| (0, 0.333, −0.083) | −0.5612 | −0.3870 | 0.0998 | 3.0206 | 3.2949 | 3.8271 |
| (0.083, 0.167, 0.167) | −0.6274 | −0.3295 | 0.1244 | 3.1315 | 3.3850 | 4.0052 |
| (0.083, −0.25, −0.167) | −0.6404 | −0.3192 | 0.1239 | 3.0679 | 3.3987 | 4.0122 |
| (0, 0, 0.333) | −0.6083 | −0.3630 | 0.1232 | 3.0877 | 3.3541 | 3.9498 |
| (0.083, −0.333, −0.083) | −0.6085 | −0.3621 | 0.1086 | 3.0234 | 3.3807 | 3.9126 |
| (0.167, −0.167, 0.167) | −0.5875 | −0.3575 | 0.1227 | 3.0772 | 3.4530 | 3.9053 |
| (0.167, −0.25, −0.083) | −0.6266 | −0.3223 | 0.1224 | 3.0599 | 3.4719 | 3.9096 |
| (0.25, −0.167, 0) | −0.6091 | −0.2978 | 0.1222 | 3.1767 | 3.5685 | 3.8143 |
| (0, 0.167, 0.25) | −0.6380 | −0.3291 | 0.1216 | 3.1117 | 3.3743 | 4.0364 |
| (0.083, 0.083, −0.25) | −0.5953 | −0.3089 | 0.1213 | 3.0404 | 3.3928 | 3.8700 |
| (0.167, −0.25, 0) | −0.6112 | −0.3446 | 0.1213 | 3.0343 | 3.4717 | 3.8480 |
| (0, 0.333, 0) | −0.5774 | −0.3763 | 0.1076 | 3.0262 | 3.3087 | 3.8731 |
| (0.25, −0.167, −0.083) | −0.6189 | −0.2720 | 0.1200 | 3.1957 | 3.5617 | 3.8125 |
| (0.083, 0.167, −0.167) | −0.5838 | −0.3205 | 0.1198 | 3.0283 | 3.3771 | 3.7956 |
| (0.083, 0, 0.333) | −0.5946 | −0.3818 | 0.1189 | 3.1307 | 3.3641 | 3.9432 |
| (0.25, −0.167, 0.083) | −0.5841 | −0.3173 | 0.1188 | 3.1800 | 3.5593 | 3.8493 |
| (0, 0.083, 0.333) | −0.6141 | −0.3520 | 0.1184 | 3.1184 | 3.3586 | 3.9851 |
| (0.167, 0.167, 0) | −0.5878 | −0.2814 | 0.1183 | 3.1768 | 3.4242 | 3.9186 |
| (0, 0.25, 0.167) | −0.6250 | −0.3320 | 0.1174 | 3.0840 | 3.3692 | 4.0092 |
| (0.083, 0.25, 0) | −0.5808 | −0.3294 | 0.1172 | 3.0811 | 3.3454 | 3.8893 |
| (0.083, −0.083, −0.333) | −0.6100 | −0.2957 | 0.1168 | 3.1298 | 3.3764 | 4.0016 |
| (0.083, −0.417, 0) | −0.5563 | −0.3870 | 0.0867 | 3.0296 | 3.3162 | 3.8619 |
| (0.333, 0, 0) | −0.5697 | −0.2480 | 0.1165 | 3.4493 | 3.6320 | 3.9146 |
| (0.083, 0, −0.333) | −0.5990 | −0.3087 | 0.1161 | 3.0973 | 3.3806 | 3.9486 |
| (0.167, −0.25, −0.167) | −0.6277 | −0.2938 | 0.1160 | 3.1033 | 3.4712 | 3.9638 |
| (0, 0.083, −0.333) | −0.5931 | −0.3790 | 0.1157 | 3.0600 | 3.3573 | 3.9196 |
| (0.083, −0.083, 0.333) | −0.5802 | −0.3868 | 0.1157 | 3.1022 | 3.3683 | 3.9283 |
| (0.083, −0.167, 0.25) | −0.5849 | −0.3854 | 0.1155 | 3.0357 | 3.3804 | 3.9100 |
| (0.167, −0.333, 0) | −0.5655 | −0.3629 | 0.0972 | 3.0309 | 3.4624 | 3.8227 |
| (0.167, −0.25, 0.083) | −0.5793 | −0.3596 | 0.1136 | 3.0339 | 3.4654 | 3.8313 |
| (0, 0.25, −0.25) | −0.5599 | −0.3916 | 0.0888 | 3.0329 | 3.3168 | 3.8328 |
| (0, 0, 0.417) | −0.5863 | −0.3878 | 0.1117 | 3.1137 | 3.3497 | 3.9330 |
| (0.5, 0, 0) | −0.5002 | −0.2443 | 0.1115 | 3.6777 | 3.7319 | 3.8637 |
| (0.083, 0.25, −0.083) | −0.5705 | −0.3365 | 0.1112 | 3.0570 | 3.3402 | 3.8245 |
| (0.083, −0.333, 0.167) | −0.5409 | −0.3835 | 0.0808 | 3.0355 | 3.3308 | 3.8178 |
| (0.25, −0.167, 0.167) | −0.5519 | −0.3256 | 0.1098 | 3.2053 | 3.5382 | 3.8949 |
| (0.333, 0, 0.167) | −0.5429 | −0.2850 | 0.1092 | 3.4345 | 3.5947 | 3.9532 |
| (0.167, −0.167, 0.25) | −0.5482 | −0.3625 | 0.1081 | 3.1200 | 3.4363 | 3.9297 |
| (0.083, −0.417, −0.083) | −0.5738 | −0.3772 | 0.0869 | 3.0382 | 3.3346 | 3.8958 |
| (0, 0, 0.5) | −0.5771 | −0.3994 | 0.1076 | 3.1233 | 3.3480 | 3.9266 |
| (0.333, −0.167, 0) | −0.5669 | −0.2775 | 0.1069 | 3.3323 | 3.6696 | 3.7761 |
| (0.167, 0, 0.333) | −0.5576 | −0.3601 | 0.1068 | 3.2113 | 3.4088 | 3.9382 |
| (0.083, −0.25, −0.25) | −0.6271 | −0.3008 | 0.1061 | 3.1105 | 3.4130 | 4.0493 |
| (0.083, 0, −0.417) | −0.5795 | −0.3395 | 0.1047 | 3.1270 | 3.3722 | 3.9337 |
| (0.25, −0.25, 0) | −0.5804 | −0.3204 | 0.1047 | 3.1317 | 3.5819 | 3.7868 |
| (0, 0.083, −0.417) | −0.5767 | −0.3987 | 0.1046 | 3.1001 | 3.3509 | 3.9202 |
| (0, 0.333, 0.083) | −0.5899 | −0.3575 | 0.1046 | 3.0545 | 3.3216 | 3.9298 |
| (0.083, 0.083, −0.333) | −0.5786 | −0.3328 | 0.1045 | 3.0743 | 3.3808 | 3.9001 |
| (0.167, −0.333, 0.083) | −0.5321 | −0.3678 | 0.0875 | 3.0418 | 3.4424 | 3.7980 |
| (0.25, −0.25, −0.083) | −0.6008 | −0.2985 | 0.1039 | 3.1517 | 3.5786 | 3.8052 |
| (0.083, −0.083, −0.417) | −0.5844 | −0.3219 | 0.1036 | 3.1496 | 3.3744 | 3.9710 |
| (0.167, 0.167, 0.167) | −0.6080 | −0.3139 | 0.1031 | 3.2058 | 3.4487 | 3.9818 |
| (0.083, −0.25, 0.25) | −0.5459 | −0.3910 | 0.0902 | 3.0432 | 3.3604 | 3.8857 |
| (0.083, 0.167, −0.25) | −0.5656 | −0.3365 | 0.1014 | 3.0433 | 3.3679 | 3.8126 |
| (0, 0.333, −0.167) | −0.5506 | −0.3895 | 0.0833 | 3.0435 | 3.2759 | 3.8094 |
| (0, 0.167, 0.333) | −0.6121 | −0.3437 | 0.1019 | 3.1302 | 3.3871 | 4.0098 |
| (0.167, −0.25, −0.25) | −0.6164 | −0.2668 | 0.1016 | 3.1524 | 3.4734 | 3.9688 |
| (0.167, −0.25, 0.167) | −0.5402 | −0.3679 | 0.1004 | 3.0605 | 3.4508 | 3.8643 |
| (0.167, −0.333, −0.083) | −0.5895 | −0.3472 | 0.0993 | 3.0461 | 3.4767 | 3.8785 |
| (0.083, −0.167, 0.333) | −0.5530 | −0.3916 | 0.0996 | 3.0869 | 3.3711 | 3.9230 |
| (0.25, −0.25, 0.083) | −0.5477 | −0.3333 | 0.0995 | 3.1367 | 3.5730 | 3.7957 |
| (0.167, 0, −0.333) | −0.5903 | −0.2469 | 0.0990 | 3.1622 | 3.4468 | 3.9232 |
| (0.083, −0.333, −0.167) | −0.6165 | −0.3364 | 0.0990 | 3.0620 | 3.3955 | 3.9702 |
| (0.167, 0.167, −0.167) | −0.5724 | −0.2724 | 0.0988 | 3.1309 | 3.4281 | 3.7969 |
| (0.167, −0.167, −0.333) | −0.6047 | −0.2364 | 0.0981 | 3.2076 | 3.4441 | 3.9803 |
| (0, 0.167, −0.333) | −0.5713 | −0.3958 | 0.0971 | 3.0554 | 3.3452 | 3.9036 |
| (0.333, −0.167, 0.167) | −0.5277 | −0.2867 | 0.0971 | 3.3558 | 3.6406 | 3.8223 |
| (0.083, 0.25, −0.167) | −0.5523 | −0.3478 | 0.0968 | 3.0540 | 3.3303 | 3.7871 |
| (0.083, −0.417, 0.083) | −0.5398 | −0.3788 | 0.0758 | 3.0508 | 3.2937 | 3.8369 |
| (0.333, 0, −0.167) | −0.5780 | −0.2025 | 0.0949 | 3.4349 | 3.6787 | 3.8114 |
| (0.167, −0.417, 0) | −0.5280 | −0.3660 | 0.0741 | 3.0523 | 3.4161 | 3.8217 |
| (0.5, 0, 0.167) | −0.5078 | −0.2316 | 0.0939 | 3.6432 | 3.7048 | 3.8706 |
| (0.083, 0.083, −0.417) | −0.5663 | −0.3650 | 0.0939 | 3.1125 | 3.3696 | 3.9088 |
| (0.167, −0.417, −0.083) | −0.5493 | −0.3640 | 0.0772 | 3.0524 | 3.4416 | 3.8576 |
| (0.083, 0.333, 0) | −0.5549 | −0.3450 | 0.0938 | 3.0985 | 3.2898 | 3.8957 |
| (0, 0.417, 0) | −0.5586 | −0.3890 | 0.0888 | 3.0525 | 3.2525 | 3.8845 |
| (0.167, −0.333, −0.167) | −0.5996 | −0.3208 | 0.0934 | 3.0823 | 3.4865 | 3.9396 |
| (0.167, −0.167, 0.333) | −0.5256 | −0.3471 | 0.0926 | 3.1695 | 3.4268 | 3.9371 |
| (0.333, −0.167, −0.167) | −0.5928 | −0.2300 | 0.0919 | 3.3812 | 3.6272 | 3.7589 |
| (0, 0.333, 0.167) | −0.6014 | −0.3370 | 0.0907 | 3.0885 | 3.3459 | 3.9774 |
| (0.5, 0.167, 0) | −0.5064 | −0.2486 | 0.0901 | 3.5337 | 3.6659 | 3.8778 |
| (0.083, 0.333, −0.083) | −0.5444 | −0.3599 | 0.0896 | 3.0818 | 3.2833 | 3.8489 |
| (0.25, −0.25, 0.167) | −0.5161 | −0.3325 | 0.0882 | 3.1667 | 3.5532 | 3.8339 |
| (0.167, 0, 0.5) | −0.5578 | −0.3111 | 0.0874 | 3.2049 | 3.4200 | 3.9190 |
| (0.333, 0.167, 0) | −0.5503 | −0.2367 | 0.0858 | 3.4001 | 3.5903 | 3.9716 |
| (0, 0.167, −0.417) | −0.5627 | −0.4062 | 0.0855 | 3.1014 | 3.3466 | 3.9224 |
| (0.083, 0.167, −0.333) | −0.5542 | −0.3632 | 0.0845 | 3.0792 | 3.3530 | 3.8578 |
| (0, 0.417, −0.083) | −0.5501 | −0.3915 | 0.0817 | 3.0618 | 3.2383 | 3.8596 |
| (0, 0.417, 0.083) | −0.5694 | −0.3701 | 0.0841 | 3.0738 | 3.2623 | 3.9138 |
| (0.167, −0.25, 0.25) | −0.5078 | −0.3641 | 0.0835 | 3.1077 | 3.4376 | 3.9144 |
| (0.25, −0.333, −0.083) | −0.5662 | −0.3245 | 0.0822 | 3.1200 | 3.5952 | 3.7838 |
| (0, 0.167, 0.5) | −0.5680 | −0.3952 | 0.0818 | 3.1284 | 3.3652 | 3.9423 |
| (0, 0.5, 0) | −0.5528 | −0.3937 | 0.0817 | 3.0705 | 3.2208 | 3.8905 |
| (0.25, −0.333, 0) | −0.5385 | −0.3386 | 0.0814 | 3.1091 | 3.5796 | 3.7518 |

BoltzTraP2 returned 0.1766 eV for the valence band's top and 2.9697 eV for the conduction band's bottom. Their difference is a gap of 2.793 eV, against 2.763 eV in the run that relaxed the cell, which had rVV10 and other settings. A semilocal gap is too narrow, and a hybrid functional widens it by mixing in exact exchange. In separate runs in our DFT code, the dielectric-dependent hybrid of r²SCAN made this state's gap 1.535 eV wider than r²SCAN did, so for transport the two sides were moved that much further apart. That matters only for carriers that heat excites across it, and leaves the masses as they are.

A series can swing between its points, so 28 further k-points beside the edges were calculated and kept out of the fit:

| k | V1 calculated | V1 fitted | C1 calculated | C1 fitted |
| --- | --- | --- | --- | --- |
| (−0.005, 0.007, 0.017) | 0.1764 | 0.1764 | 2.9848 | 2.9848 |
| (0.026, −0.019, −0.018) | 0.1757 | 0.1757 | 2.9873 | 2.9873 |
| (0.016, 0.047, −0.048) | 0.1719 | 0.1718 | 2.9841 | 2.9841 |
| (0.068, −0.038, −0.127) | 0.1628 | 0.1628 | 3.0248 | 3.0249 |
| (−0.005, 0.007, 0.183) | 0.1547 | 0.1548 | 3.0266 | 3.0267 |
| (0.026, −0.019, 0.149) | 0.1596 | 0.1596 | 3.0115 | 3.0114 |
| (0.016, 0.047, 0.119) | 0.1650 | 0.1650 | 3.0257 | 3.0256 |
| (0.068, −0.038, 0.04) | 0.1695 | 0.1695 | 3.0035 | 3.0035 |
| (−0.005, 0.174, 0.017) | 0.1539 | 0.1539 | 3.0030 | 3.0030 |
| (0.026, 0.148, −0.018) | 0.1559 | 0.1559 | 3.0035 | 3.0034 |
| (0.016, 0.214, −0.048) | 0.1372 | 0.1373 | 2.9979 | 2.9979 |
| (0.068, 0.129, −0.127) | 0.1403 | 0.1403 | 3.0100 | 3.0101 |
| (−0.005, 0.174, 0.183) | 0.1360 | 0.1360 | 3.0852 | 3.0852 |
| (0.026, 0.148, 0.149) | 0.1443 | 0.1443 | 3.0798 | 3.0795 |
| (0.016, 0.214, 0.119) | 0.1340 | 0.1340 | 3.0686 | 3.0687 |
| (0.068, 0.129, 0.04) | 0.1534 | 0.1533 | 3.0585 | 3.0584 |
| (−0.005, 0.174, −0.15) | 0.1338 | 0.1338 | 2.9763 | 2.9764 |
| (0.026, 0.148, −0.184) | 0.1305 | 0.1305 | 2.9896 | 2.9896 |
| (0.016, 0.214, −0.215) | 0.1068 | 0.1067 | 3.0066 | 3.0065 |
| (0.068, 0.129, −0.294) | 0.1048 | 0.1048 | 3.0460 | 3.0460 |
| (−0.005, 0.341, 0.017) | 0.1064 | 0.1064 | 3.0292 | 3.0290 |
| (0.026, 0.315, −0.018) | 0.1091 | 0.1092 | 3.0352 | 3.0350 |
| (0.016, 0.381, −0.048) | 0.0920 | 0.0919 | 3.0468 | 3.0469 |
| (0.068, 0.295, −0.127) | 0.0950 | 0.0950 | 3.0552 | 3.0549 |
| (0.162, 0.007, 0.017) | 0.1500 | 0.1501 | 3.1296 | 3.1294 |
| (0.193, −0.019, −0.018) | 0.1439 | 0.1439 | 3.1632 | 3.1632 |
| (0.183, 0.047, −0.048) | 0.1382 | 0.1381 | 3.1648 | 3.1640 |
| (0.235, −0.038, −0.127) | 0.1252 | 0.1250 | 3.2309 | 3.2335 |

Over all the bands, weighted by how near each level is to its edge, the root mean square miss is 0.2 meV. The series overshoots the calculated edges by 7 meV at most.

### Valleys and band edges

A valley is a minimum of a band's distance from the gap. Minima with a barrier of under 15 meV between them count as one valley, which is placed at a point of symmetry if it holds one, and its depth is that of its lowest point. These lie within 0.3 eV of their edge. Copies are those that symmetry makes, less any that are joined in that way, and more copies or bands hold more carriers at the same energy.

| Carriers | k | Depth (eV) | Copies | Bands |
| --- | --- | --- | --- | --- |
| holes | (0, 0, 0) | 0.000 | 1 | 1 |
| electrons | (0, 0, 0) | 0.000 | 1 | 1 |
| electrons | (−0.021, 0.479, −0.167) | 0.231 | 2 | 1 |

The highest valence band is 0.21 eV wide among the calculated points, and the lowest conduction band 0.70 eV.

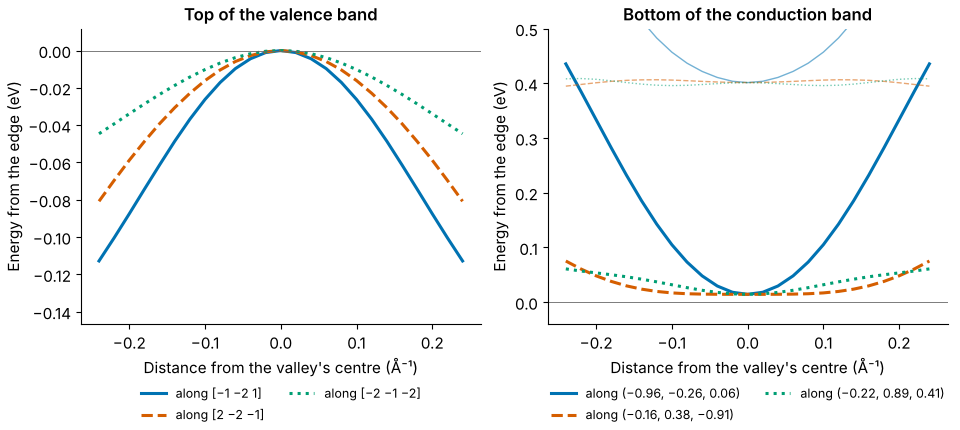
The interpolated bands of KRb4Mg9Au4H27 (S4) near each edge, in r²SCAN, along the three principal axes of that side's conductivity. Thick lines are the band at the edge, and thin ones any of the next three that come into view. The two panels have their own scales.

The band at the holes' edge, in eV from that edge, through k = (0, 0, 0):

| Distance (Å⁻¹) | Along [−1 −2 1] | Along [2 −2 −1] | Along [−2 −1 −2] |
| --- | --- | --- | --- |
| −0.24 | −0.1128 | −0.0808 | −0.0446 |
| −0.22 | −0.1004 | −0.0696 | −0.0393 |
| −0.20 | −0.0875 | −0.0588 | −0.0339 |
| −0.18 | −0.0743 | −0.0487 | −0.0286 |
| −0.16 | −0.0613 | −0.0392 | −0.0235 |
| −0.14 | −0.0486 | −0.0306 | −0.0187 |
| −0.12 | −0.0368 | −0.0229 | −0.0142 |
| −0.10 | −0.0262 | −0.0161 | −0.0102 |
| −0.08 | −0.0171 | −0.0104 | −0.0067 |
| −0.06 | −0.0097 | −0.0059 | −0.0038 |
| −0.04 | −0.0044 | −0.0027 | −0.0017 |
| −0.02 | −0.0011 | −0.0007 | −0.0004 |
| 0.00 | 0.0000 | 0.0000 | 0.0000 |
| 0.02 | −0.0011 | −0.0007 | −0.0004 |
| 0.04 | −0.0044 | −0.0027 | −0.0017 |
| 0.06 | −0.0097 | −0.0059 | −0.0038 |
| 0.08 | −0.0171 | −0.0104 | −0.0067 |
| 0.10 | −0.0262 | −0.0161 | −0.0102 |
| 0.12 | −0.0368 | −0.0229 | −0.0142 |
| 0.14 | −0.0486 | −0.0306 | −0.0187 |
| 0.16 | −0.0613 | −0.0392 | −0.0235 |
| 0.18 | −0.0743 | −0.0487 | −0.0286 |
| 0.20 | −0.0875 | −0.0588 | −0.0339 |
| 0.22 | −0.1004 | −0.0696 | −0.0393 |
| 0.24 | −0.1128 | −0.0808 | −0.0446 |

Its rise is its mean move away from the gap at ±0.04 Å⁻¹, and a parabola has m/mₑ = 3.81 eV Å² × k² over that rise. These masses are the fitted series' at this one point, and the next section's average over all the warm carriers.

| Along | Rise (meV) | Mass (mₑ) |
| --- | --- | --- |
| [−1 −2 1] | 4.40 | 1.4 |
| [2 −2 −1] | 2.70 | 2.3 |
| [−2 −1 −2] | 1.70 | 3.6 |

The band at the electrons' edge, in eV from that edge, through k = (0, 0, 0):

| Distance (Å⁻¹) | Along (−0.96, −0.26, 0.06) | Along (−0.16, 0.38, −0.91) | Along (−0.22, 0.89, 0.41) |
| --- | --- | --- | --- |
| −0.24 | 0.4356 | 0.0753 | 0.0609 |
| −0.22 | 0.3852 | 0.0607 | 0.0570 |
| −0.20 | 0.3336 | 0.0482 | 0.0536 |
| −0.18 | 0.2821 | 0.0380 | 0.0502 |
| −0.16 | 0.2323 | 0.0299 | 0.0465 |
| −0.14 | 0.1854 | 0.0239 | 0.0421 |
| −0.12 | 0.1427 | 0.0197 | 0.0372 |
| −0.10 | 0.1051 | 0.0170 | 0.0319 |
| −0.08 | 0.0734 | 0.0155 | 0.0266 |
| −0.06 | 0.0481 | 0.0148 | 0.0218 |
| −0.04 | 0.0296 | 0.0145 | 0.0179 |
| −0.02 | 0.0182 | 0.0144 | 0.0153 |
| 0.00 | 0.0144 | 0.0144 | 0.0144 |
| 0.02 | 0.0182 | 0.0144 | 0.0153 |
| 0.04 | 0.0296 | 0.0145 | 0.0179 |
| 0.06 | 0.0481 | 0.0148 | 0.0218 |
| 0.08 | 0.0734 | 0.0155 | 0.0266 |
| 0.10 | 0.1051 | 0.0170 | 0.0319 |
| 0.12 | 0.1427 | 0.0197 | 0.0372 |
| 0.14 | 0.1854 | 0.0239 | 0.0421 |
| 0.16 | 0.2323 | 0.0299 | 0.0465 |
| 0.18 | 0.2821 | 0.0380 | 0.0502 |
| 0.20 | 0.3336 | 0.0482 | 0.0536 |
| 0.22 | 0.3852 | 0.0607 | 0.0570 |
| 0.24 | 0.4356 | 0.0753 | 0.0609 |

Its rises and masses are found in the same way.

| Along | Rise (meV) | Mass (mₑ) |
| --- | --- | --- |
| (−0.96, −0.26, 0.06) | 15.20 | 0.40 |
| (−0.16, 0.38, −0.91) | 0.10 | flat |
| (−0.22, 0.89, 0.41) | 3.50 | 1.7 |

### Effective masses

The mass that counts for conduction averages over every valley and band that the carriers occupy. With one time τ between collisions, σ = ne²τ/m, so the calculated σ/τ and n give the tensor 1/m without any knowledge of τ.

For holes at 300 K, BoltzTraP2 returned these densities and conductivities, with σ/τ in 10¹⁶ S/(m s):

| Fermi level into the band (eV) | Holes per cm³ | xx | xy | xz | yy | yz | zz |
| --- | --- | --- | --- | --- | --- | --- | --- |
| −0.240 | 1.32×10¹⁶ | 0.0099 | 0.0013 | −0.0030 | 0.0130 | −0.0021 | 0.0063 |
| −0.220 | 2.87×10¹⁶ | 0.0215 | 0.0029 | −0.0065 | 0.0283 | −0.0046 | 0.0137 |
| −0.200 | 6.22×10¹⁶ | 0.0467 | 0.0062 | −0.0140 | 0.0613 | −0.0101 | 0.0297 |
| −0.180 | 1.35×10¹⁷ | 0.1012 | 0.0135 | −0.0304 | 0.1328 | −0.0218 | 0.0644 |
| −0.160 | 2.92×10¹⁷ | 0.2193 | 0.0293 | −0.0658 | 0.2877 | −0.0472 | 0.1396 |
| −0.140 | 6.33×10¹⁷ | 0.4749 | 0.0634 | −0.1425 | 0.6230 | −0.1022 | 0.3023 |
| −0.120 | 1.37×10¹⁸ | 1.0270 | 0.1369 | −0.3083 | 1.3482 | −0.2211 | 0.6539 |
| −0.100 | 2.96×10¹⁸ | 2.2155 | 0.2945 | −0.6655 | 2.9116 | −0.4768 | 1.4111 |
| −0.080 | 6.38×10¹⁸ | 4.7534 | 0.6281 | −1.4295 | 6.2611 | −1.0224 | 3.0299 |
| −0.060 | 1.36×10¹⁹ | 10.0827 | 1.3156 | −3.0396 | 13.3454 | −2.1662 | 6.4376 |
| −0.040 | 2.87×10¹⁹ | 20.9032 | 2.6548 | −6.3327 | 27.9454 | −4.4811 | 13.3935 |
| −0.020 | 5.90×10¹⁹ | 41.5328 | 4.9805 | −12.6971 | 56.6234 | −8.8670 | 26.8014 |

Between those rows, the 1.0×10¹⁷ holes per cm³ of a net doping of 10¹⁷ have this σ/τ, in the same unit:

```
    0.075064     0.010025    -0.022525
    0.010025     0.098455    -0.016161
   -0.022525    -0.016161     0.047776
```

Dividing by ne²/mₑ = 0.2818, also in that unit, gives 1/m in 1/mₑ:

```
    0.26638     0.03558    -0.07993
    0.03558     0.34939    -0.05735
   -0.07993    -0.05735     0.16954
```

Its principal masses are 2.5 along [1 2 −1], 3.7 along [2 −2 −1] and 8.4 along [2 1 2]. The conductivity mass of grains side by side is their harmonic mean, 3.82 mₑ. The Fermi level lies 0.188 eV from the edge, inside the gap, where one parabolic band of free electrons would hold 1.76×10¹⁶ per cm³. The density-of-states mass is therefore (1.00×10¹⁷/1.76×10¹⁶)^(2/3) = 3.18 mₑ.

With four different tenths of the k-points left out of the fit, though never the two at the edges, the conductivity mass is 3.827, 3.819, 3.821 and 3.825. Its largest change, 0.0065 mₑ, is taken as the error from the sampling.

For electrons at 300 K, BoltzTraP2 returned these densities and conductivities, with σ/τ in 10¹⁶ S/(m s):

| Fermi level into the band (eV) | Electrons per cm³ | xx | xy | xz | yy | yz | zz |
| --- | --- | --- | --- | --- | --- | --- | --- |
| −0.220 | 1.02×10¹⁶ | 0.0568 | 0.0113 | −0.0015 | 0.0177 | −0.0030 | 0.0192 |
| −0.200 | 2.20×10¹⁶ | 0.1231 | 0.0245 | −0.0034 | 0.0384 | −0.0064 | 0.0415 |
| −0.180 | 4.77×10¹⁶ | 0.2667 | 0.0532 | −0.0073 | 0.0833 | −0.0139 | 0.0900 |
| −0.160 | 1.03×10¹⁷ | 0.5779 | 0.1152 | −0.0157 | 0.1805 | −0.0302 | 0.1951 |
| −0.140 | 2.24×10¹⁷ | 1.2516 | 0.2495 | −0.0341 | 0.3908 | −0.0654 | 0.4224 |
| −0.120 | 4.84×10¹⁷ | 2.7077 | 0.5397 | −0.0737 | 0.8455 | −0.1416 | 0.9138 |
| −0.100 | 1.05×10¹⁸ | 5.8451 | 1.1648 | −0.1591 | 1.8251 | −0.3063 | 1.9719 |
| −0.080 | 2.25×10¹⁸ | 12.5582 | 2.5014 | −0.3418 | 3.9209 | −0.6608 | 4.2335 |
| −0.060 | 4.79×10¹⁸ | 26.7173 | 5.3158 | −0.7270 | 8.3396 | −1.4178 | 8.9927 |
| −0.040 | 1.00×10¹⁹ | 55.7328 | 11.0638 | −1.5154 | 17.3896 | −3.0095 | 18.6997 |
| −0.020 | 2.02×10¹⁹ | 112.1060 | 22.1533 | −3.0436 | 34.9582 | −6.2613 | 37.3808 |
| 0.000 | 3.86×10¹⁹ | 212.5660 | 41.6397 | −5.7525 | 66.2425 | −12.5898 | 70.0757 |
| +0.020 | 6.85×10¹⁹ | 372.1050 | 71.7501 | −10.0054 | 115.8690 | −24.0327 | 120.3330 |

Between those rows, the 1.0×10¹⁷ electrons per cm³ of a net doping of 10¹⁷ have this σ/τ, in the same unit:

```
    0.5593     0.1115    -0.0152
    0.1115     0.1747    -0.0292
   -0.0152    -0.0292     0.1888
```

Dividing by ne²/mₑ = 0.2818, also in that unit, gives 1/m in 1/mₑ:

```
    1.985     0.396    -0.054
    0.396     0.620    -0.104
   -0.054    -0.104     0.670
```

Its principal masses are 0.48 along (0.96, 0.26, −0.06), 1.4 along (0.16, −0.38, 0.91) and 2.1 along (−0.22, 0.89, 0.41). The conductivity mass of grains side by side is their harmonic mean, 0.916 mₑ. The Fermi level lies 0.161 eV from the edge, inside the gap, where one parabolic band of free electrons would hold 4.98×10¹⁶ per cm³. The density-of-states mass is therefore (1.00×10¹⁷/4.98×10¹⁶)^(2/3) = 1.59 mₑ.

With four different tenths of the k-points left out of the fit, though never the two at the edges, the conductivity mass is 0.9177, 0.9168, 0.9156 and 0.9122. Its largest change, 0.0038 mₑ, is taken as the error from the sampling. BoltzTraP2's four fits and sums, for both carriers, took 19 s on 4 CPUs (AMD EPYC).

Hotter carriers reach further from the edge, where a band is no longer a parabola and other valleys begin:

| Carriers | T (K) | Lightest | Middle | Heaviest | Conductivity mass | Density-of-states mass |
| --- | --- | --- | --- | --- | --- | --- |
| holes | 300 | 2.53 | 3.69 | 8.37 | 3.82 | 3.18 |
| holes | 600 | 4.25 | 6.17 | 15.2 | 6.48 | 3.54 |
| holes | 900 | 5.94 | 8.99 | 22.1 | 9.24 | 3.40 |
| electrons | 300 | 0.477 | 1.42 | 2.11 | 0.916 | 1.59 |
| electrons | 600 | 0.561 | 1.85 | 3.07 | 1.13 | 1.66 |
| electrons | 900 | 0.652 | 2.34 | 4.37 | 1.37 | 1.72 |

### The undoped crystal

A band holds carriers as N = 2(m kT/2πħ²)^(3/2) levels at its edge would, with m the density-of-states mass above. Heat then excites nᵢ = √(N_c N_v) exp(−E_g/2kT) of each kind. The gap is 2.793 + 1.535 = 4.328 eV, with the correction from the dielectric-dependent hybrid of r²SCAN, and is kept at its value for atoms at rest. Hybrids differ in how much exact exchange they mix in, and so in the gap. In the calculation of this polymorph's optics, HSE06 widens it by 3.212 − 2.763 = 0.449 eV. That would multiply nᵢ at 300 K by exp((1.535 − 0.449) eV/2kT), which is about 1.3×10⁹, and shows how uncertain nᵢ is.

| T (K) | N_c (per cm³) | N_v (per cm³) | E_g/2kT | nᵢ (per cm³) | Fermi level above the valence top (eV) |
| --- | --- | --- | --- | --- | --- |
| 300 | 5.04×10¹⁹ | 1.43×10²⁰ | 83.71 | 3.75×10⁻¹⁷ | 2.177 |
| 600 | 1.52×10²⁰ | 4.73×10²⁰ | 41.85 | 178 | 2.193 |
| 900 | 2.93×10²⁰ | 8.16×10²⁰ | 27.90 | 3.73×10⁸ | 2.204 |

### The Hall effect

With one kind of carrier alone, a Hall measurement gives n/r in place of the carriers' density n. With one time between collisions, the factor r is 1 for a single parabolic band, and departs from it where bands are warped or where light and heavy carriers conduct together. The sums were taken on a mesh of 75×55×63. For each carrier, S is the sum of v²(−∂f/∂E) along an axis, in 1/mₑ, and A is that of the slopes times the band's curvature in the plane of two axes, in 1/mₑ². For a field along axis 3, r₃ = A₁₂/(S₁S₂), and likewise for the others. None is given where the carriers would have to move along an axis with a mass over 3, since they would hop. A time that changes with energy would raise r. The fit and these sums took 7 s on 16 CPUs (AMD EPYC).

For electrons, axes 1, 2 and 3 lie along (−0.96, −0.26, 0.06), (−0.16, 0.38, −0.91) and (−0.22, 0.89, 0.41).

| T (K) | Per cm³ | S₁ | S₂ | S₃ | A₂₃ | A₁₃ | A₁₂ | r₁ | r₂ | r₃ |
| --- | --- | --- | --- | --- | --- | --- | --- | --- | --- | --- |
| 300 | 10¹⁷ | 2.096 | 0.7043 | 0.4746 | 0.2268 | 0.9705 | 1.367 | 0.68 | 0.98 | 0.93 |
| 300 | 10¹⁹ | 2.086 | 0.7006 | 0.4697 | 0.2212 | 0.9543 | 1.350 | 0.67 | 0.97 | 0.92 |
| 300 | 10²⁰ | 1.997 | 0.6665 | 0.4285 | 0.1809 | 0.8184 | 1.204 | 0.64 | 0.96 | 0.90 |
| 600 | 10¹⁷ | 1.779 | 0.5214 | 0.3486 | 0.1243 | 0.5833 | 0.8579 | 0.70 | 0.95 | 0.93 |
| 600 | 10¹⁹ | 1.772 | 0.5175 | 0.3459 | 0.1221 | 0.5751 | 0.8469 | 0.70 | 0.94 | 0.92 |
| 600 | 10²⁰ | 1.712 | 0.4817 | 0.3227 | 0.1039 | 0.5044 | 0.7515 | 0.69 | 0.92 | 0.91 |
| 900 | 10¹⁷ | 1.524 | 0.3882 | 0.2763 | 0.08115 | 0.3562 | 0.5522 | 0.81 | 0.86 | 0.94 |
| 900 | 10¹⁹ | 1.520 | 0.3857 | 0.2749 | 0.08023 | 0.3518 | 0.5462 | 0.81 | 0.86 | 0.93 |
| 900 | 10²⁰ | 1.480 | 0.3639 | 0.2627 | 0.07250 | 0.3141 | 0.4950 | 0.82 | 0.83 | 0.92 |

### Limits

A mass's error bar is its largest change when a tenth of the k-points is left out of the fit. That covers the sampling alone, and not the functional or the model. Spin–orbit coupling is left out of S4, though heavy elements make up much of a band edge in the run that relaxed the cell, so that side's mass is uncertain. No Boltzmann mobility is given for holes. The holes' conductivity mass is over 3 electron masses, so they would go only about an atomic spacing between collisions, and band transport doesn't describe them. No Boltzmann mobility is given for electrons. It would need the static permittivity and the elastic constants of this cell from DFT. Whether the crystal can be doped is a question for its defects.

